# Simulated properties of Na3Hg2HN6O19, polymorph S4

The nominal charges in Na3Hg2HN6O19 are Na +1, Hg +2, H +1, N +5 and O -2. A structure search gave the polymorphs and their orderings their names. “The learned potential” is the interatomic potential of that search. Our DFT code, like VASP, is a plane-wave DFT code. These logs supplement a report on the compound, whose other calculations supply the inputs that aren't derived here.

S4, an ordered state, as relaxed in r²SCAN+rVV10 with no U, in fractional coordinates:
P21; a 7.791, b 8.122, c 11.785, α 90.0, β 91.0, γ 90.0
Na 2a 0.071 0.153 0.096
Na 2a 0.778 0.958 0.360
Na 2a 0.864 0.939 0.651
Hg 2a 0.456 0.759 0.111
Hg 2a 0.363 0.006 0.664
H 2a 0.250 0.213 0.791
N 2a 0.103 0.142 0.474
N 2a 0.388 0.347 0.126
N 2a 0.070 0.993 0.880
N 2a 0.847 0.298 0.751
N 2a 0.371 0.733 0.503
N 2a 0.702 0.088 0.107
O 2a 0.913 0.514 0.467
O 2a 0.373 0.756 0.613
O 2a 0.225 0.659 0.235
O 2a 0.652 0.088 0.527
O 2a 0.548 0.054 0.124
O 2a 0.996 0.424 0.038
O 2a 0.965 0.310 0.684
O 2a 0.256 0.671 0.980
O 2a 0.309 0.319 0.214
O 2a 0.229 0.237 0.492
O 2a 0.090 0.915 0.788
O 2a 0.115 0.141 0.888
O 2a 0.476 0.930 0.873
O 2a 0.997 0.174 0.397
O 2a 0.392 0.848 0.438
O 2a 0.818 0.043 0.173
O 2a 0.793 0.419 0.807
O 2a 0.354 0.233 0.745
O 2a 0.670 0.790 0.967
Na has 7 or 8 O at 2.32–2.71 Å; Hg has 2 or 6 O at 2.08–2.54 Å (uncounted ones from 2.63); H has 1 O at 0.99 Å; N has 3 O at 1.21–1.31 Å.
By those neighbours, the Na polyhedra share corners and edges with one another and form sheets; the Hg polyhedra share corners with one another and form isolated groups; no two H share an anion; no two N share an anion. All the bonds between cations and anions together form a three-dimensional network.

A calculation below may use another cell or other axes, or relax the structure again.

## Thermal expansion and heat capacity of polymorph S4

The phonons here are calculated in the learned interatomic potential that was used for the structure search.

A harmonic crystal doesn't expand. A real one does because its frequencies change with strain, so that straining it can lower the phonons' free energy at the cost of some elastic energy. Two routes are taken. The first expands to first order about the static structure, which gives every direction. The second finds the least of the free energy over several volumes, which also gives the bulk modulus against temperature, but it keeps the static shape of the cell at each volume. Neither includes the change of frequency that the phonons' own amplitudes bring.

### Polymorph S4

The structure (P2_1, 62 atoms) was taken from DFT and relaxed again in the learned potential, since phonons need a structure at rest in the forces that are used. Its volume went from 12.025 to 12.203 Å³ per atom, a change of 1.5%, and the furthest that an atom moved within the cell was 0.113 Å. The conventional cell is then a = 7.847, b = 8.163 and c = 11.814 Å, with α = 90.0°, β = 91.0° and γ = 90.0°.

The force constants come from moving each of the 62 atoms of the primitive cell by ±0.02 Å along three axes, in a supercell of 496 atoms whose shortest repeat is 19.5 Å. On a mesh of 8×8×4 wave vectors, which avoids Γ, the frequencies reach 99.27 THz and average 16.50 THz. As interpolated, the lowest is imaginary, at 0.09i THz, and the 0.01% of the modes that are imaginary or under 0.1 THz are left out of every sum.

The softest interpolated modes were calculated again in supercells that hold their wave vectors, which are given in the conventional cell's reciprocal axes.

| q | Atoms in the supercell | Lowest mode as interpolated (THz) | Calculated directly (THz) |
| --- | --- | --- | --- |
| (0, 0, 1/5) | 310 | 0.22i | 0.29 |

The mesh's modes are spread as follows, per atom of the crystal. Each mode is divided among the elements by their shares of its kinetic energy.

| Frequency (THz) | All | H | N | O | Na | Hg |
| --- | --- | --- | --- | --- | --- | --- |
| 0.00 to 3.31 | 0.5920 | 0.0005 | 0.0594 | 0.3142 | 0.0554 | 0.1625 |
| 3.31 to 6.62 | 0.8501 | 0.0007 | 0.0585 | 0.6018 | 0.1682 | 0.0208 |
| 6.62 to 9.93 | 0.2351 | 0.0022 | 0.0144 | 0.1470 | 0.0662 | 0.0054 |
| 9.93 to 13.24 | 0.0323 | 0.0008 | 0.0003 | 0.0289 | 0.0001 | 0.0021 |
| 13.24 to 16.55 | 0.0323 | 0.0009 | 0.0002 | 0.0288 | 0.0000 | 0.0023 |
| 19.86 to 23.17 | 0.3871 | 0.0002 | 0.0241 | 0.3625 | 0.0001 | 0.0002 |
| 23.17 to 26.47 | 0.1935 | 0.0000 | 0.1478 | 0.0456 | 0.0000 | 0.0000 |
| 26.47 to 29.78 | 0.0323 | 0.0299 | 0.0003 | 0.0020 | 0.0000 | 0.0000 |
| 29.78 to 33.09 | 0.1935 | 0.0001 | 0.0061 | 0.1873 | 0.0000 | 0.0000 |
| 36.40 to 39.71 | 0.0645 | 0.0302 | 0.0209 | 0.0134 | 0.0000 | 0.0000 |
| 39.71 to 43.02 | 0.1613 | 0.0005 | 0.1137 | 0.0469 | 0.0000 | 0.0000 |
| 43.02 to 46.33 | 0.1663 | 0.0005 | 0.1161 | 0.0497 | 0.0000 | 0.0000 |
| 46.33 to 49.64 | 0.0272 | 0.0000 | 0.0187 | 0.0085 | 0.0000 | 0.0000 |
| 95.97 to 99.28 | 0.0323 | 0.0303 | 0.0000 | 0.0019 | 0.0000 | 0.0000 |

#### Heat capacity and entropy

With x = hν/kT, a mode adds k·x²eˣ/(eˣ − 1)² to the heat capacity, k[x/(eˣ − 1) − ln(1 − e⁻ˣ)] to the entropy, and hν/2 + kT ln(1 − e⁻ˣ) to the free energy. These are averaged over the mesh, and given per atom. The mean square frequency is 552.71 THz², which corresponds to a Debye temperature of (h/k)·√(5⟨ν²⟩/3) = 1457 K.

| T (K) | Free energy (meV) | Energy (meV) | Entropy (k) | Cv (k) | Cv (J/(g K)) |
| --- | --- | --- | --- | --- | --- |
| 0 | 102.34 | 102.34 | 0.0000 | 0.0000 | 0.0000 |
| 30 | 102.21 | 102.61 | 0.1580 | 0.3068 | 0.0920 |
| 40 | 102.02 | 102.95 | 0.2691 | 0.4743 | 0.1423 |
| 50 | 101.74 | 103.43 | 0.3926 | 0.6364 | 0.1909 |
| 75 | 100.54 | 105.18 | 0.7170 | 0.9662 | 0.2899 |
| 100 | 98.66 | 107.51 | 1.0275 | 1.1876 | 0.3563 |
| 125 | 96.14 | 110.24 | 1.3096 | 1.3382 | 0.4014 |
| 150 | 93.04 | 113.25 | 1.5639 | 1.4502 | 0.4350 |
| 200 | 85.32 | 119.89 | 2.0061 | 1.6257 | 0.4877 |
| 250 | 75.84 | 127.23 | 2.3854 | 1.7769 | 0.5331 |
| 300 | 64.83 | 135.19 | 2.7217 | 1.9146 | 0.5744 |
| 350 | 52.43 | 143.71 | 3.0264 | 2.0392 | 0.6117 |
| 400 | 38.78 | 152.74 | 3.3061 | 2.1499 | 0.6450 |
| 450 | 23.97 | 162.22 | 3.5650 | 2.2471 | 0.6741 |
| 500 | 8.09 | 172.09 | 3.8063 | 2.3316 | 0.6995 |
| 600 | −26.64 | 192.79 | 4.2440 | 2.4678 | 0.7403 |
| 700 | −64.92 | 214.52 | 4.6325 | 2.5695 | 0.7708 |
| 800 | −106.36 | 237.01 | 4.9808 | 2.6463 | 0.7939 |
| 900 | −150.67 | 260.07 | 5.2960 | 2.7050 | 0.8115 |
| 1000 | −197.56 | 283.59 | 5.5835 | 2.7507 | 0.8252 |

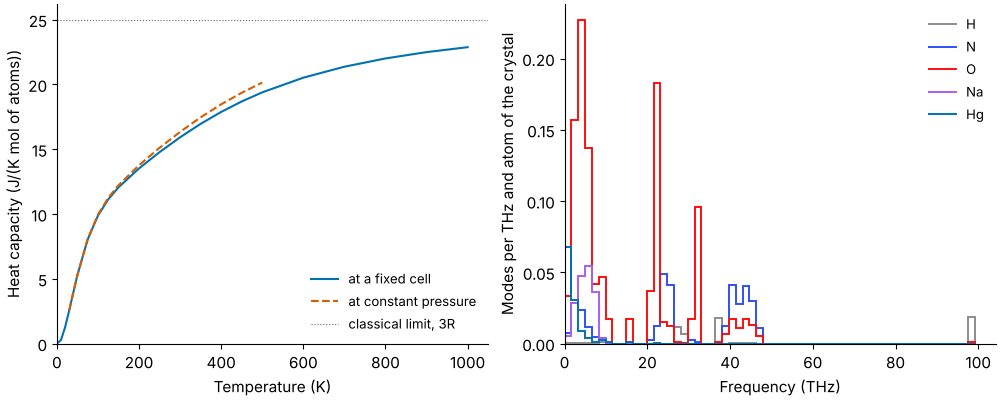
The lattice's heat capacity in S4 (left), and the density of the phonons from which it comes, divided among the elements by their shares of each mode's kinetic energy (right). The curve at constant pressure ends before the strain from warming passes 1.7% in the mean or 3% in one direction.

#### Stiffness

The cell was strained by ±0.6% in each of the six Voigt directions, with shears as engineering strains, and its atoms were relaxed each time. x, y and z are the Cartesian axes in which the conventional cell's unit vectors are a = (1.000, 0.000, 0.000), b = (0.000, 1.000, 0.000), c = (−0.018, 0.000, 1.000). Stresses are in GPa, and positive in tension.

| Strain | xx | yy | zz | yz | xz | xy | Energy (meV/atom) | Largest shift (Å) |
| --- | --- | --- | --- | --- | --- | --- | --- | --- |
| +xx | 0.190 | 0.107 | 0.111 | 0.000 | −0.009 | 0.000 | 0.044 | 0.020 |
| −xx | −0.196 | −0.111 | −0.113 | 0.000 | 0.009 | 0.000 | 0.042 | 0.020 |
| +yy | 0.107 | 0.242 | 0.114 | 0.000 | −0.006 | 0.000 | 0.054 | 0.019 |
| −yy | −0.111 | −0.255 | −0.118 | 0.000 | 0.006 | 0.000 | 0.056 | 0.018 |
| +zz | 0.109 | 0.114 | 0.226 | 0.000 | 0.011 | 0.000 | 0.050 | 0.019 |
| −zz | −0.112 | −0.117 | −0.228 | 0.000 | −0.013 | 0.000 | 0.050 | 0.018 |
| +yz | 0.000 | 0.000 | 0.000 | 0.075 | 0.000 | −0.008 | 0.015 | 0.014 |
| −yz | 0.000 | 0.000 | 0.000 | −0.075 | 0.000 | 0.007 | 0.015 | 0.014 |
| +xz | −0.009 | −0.006 | 0.011 | 0.000 | 0.070 | 0.000 | 0.014 | 0.010 |
| −xz | 0.009 | 0.006 | −0.012 | 0.000 | −0.070 | 0.000 | 0.014 | 0.011 |
| +xy | 0.000 | 0.000 | 0.001 | −0.007 | 0.000 | 0.059 | 0.012 | 0.013 |
| −xy | 0.000 | 0.000 | 0.001 | 0.007 | 0.000 | −0.059 | 0.014 | 0.013 |

Each column of the stiffness is the difference between two such stresses over 0.012. So C₁₁ = (0.190 − (−0.196))/0.012 = 32.1 GPa. Making the matrix symmetric and giving it the relaxed structure's symmetry changes no entry by more than 0.2 GPa.

| C (GPa) | xx | yy | zz | yz | xz | xy |
| --- | --- | --- | --- | --- | --- | --- |
| xx | 32.1 | 18.2 | 18.5 | 0.0 | −1.5 | 0.0 |
| yy | 18.2 | 41.4 | 19.3 | 0.0 | −0.9 | 0.0 |
| zz | 18.5 | 19.3 | 37.8 | 0.0 | 1.9 | 0.0 |
| yz | 0.0 | 0.0 | 0.0 | 12.4 | 0.0 | −1.2 |
| xz | −1.5 | −0.9 | 1.9 | 0.0 | 11.7 | 0.0 |
| xy | 0.0 | 0.0 | 0.0 | −1.2 | 0.0 | 9.9 |

Its least eigenvalue is 9.4 GPa, so it resists every strain. Its inverse is the compliance S, and one over the sum of S's upper left nine entries is the static bulk modulus under even pressure, 24.5 GPa.

#### Grüneisen parameters

The force constants were calculated again in each of the twelve strained cells. A mode with eigenvector e and angular frequency ω then has γᵢ = −⟨e|∂D/∂εᵢ|e⟩/(2ω²) = −∂ln ω/∂εᵢ, where D is the dynamical matrix, and its volume parameter is the mean of γ along x, y and z. The optical modes at Γ are these. Each tensor is given the relaxed structure's symmetry, since a supercell can have less. Modes within 0.005 THz share their mean. No separate long-range electric term is added to the phonons, so the splitting of longitudinal from transverse optical modes is missing at Γ and rough near it.

| Mode | THz | Mostly | γ xx | γ yy | γ zz | γ volume |
| --- | --- | --- | --- | --- | --- | --- |
| 4 | 0.78 | Hg 59% | −0.76 | 1.64 | −3.25 | −0.79 |
| 5 | 1.06 | Hg 73% | −1.20 | 0.52 | −1.08 | −0.58 |
| 6 | 1.18 | Hg 70% | 1.82 | 1.10 | 0.70 | 1.20 |
| 7 | 1.23 | Hg 77% | −0.21 | 0.07 | 0.05 | −0.03 |
| 8 | 1.33 | Hg 65% | 1.55 | 0.23 | 0.27 | 0.68 |
| 9 | 1.38 | Hg 65% | 1.62 | 0.94 | 0.69 | 1.08 |
| 10 | 1.41 | Hg 73% | −0.72 | −0.36 | −0.79 | −0.62 |
| 11 | 1.54 | Hg 55% | −0.85 | −0.97 | −1.10 | −0.97 |
| 12 | 1.64 | O 60% | −3.16 | −2.53 | −0.72 | −2.14 |
| 13 | 1.75 | O 69% | −1.24 | −1.66 | −3.26 | −2.05 |
| 14 | 1.86 | O 58% | 0.70 | 1.40 | −0.17 | 0.64 |
| 15 | 1.86 | O 63% | 2.70 | 0.93 | 0.66 | 1.43 |
| 16 | 1.96 | O 68% | 7.75 | 0.35 | 0.65 | 2.92 |
| 17 | 2.00 | O 59% | 1.74 | 0.82 | 1.18 | 1.25 |
| 18 | 2.05 | O 54% | 0.22 | 0.72 | 0.88 | 0.61 |
| 19 | 2.08 | O 59% | 0.51 | 0.21 | 0.31 | 0.34 |
| 20 | 2.15 | O 69% | −0.61 | −1.22 | −1.17 | −1.00 |
| 21 | 2.22 | O 45% | 1.07 | 0.22 | −0.23 | 0.35 |
| 22 | 2.36 | O 59% | 1.38 | 0.22 | 0.26 | 0.62 |
| 23 | 2.44 | O 56% | −0.11 | 1.02 | −0.92 | 0.00 |
| 24 | 2.45 | O 43% | −0.21 | −1.02 | −1.12 | −0.78 |
| 25 | 2.60 | O 62% | 1.73 | 1.53 | 0.77 | 1.34 |
| 26 | 2.60 | O 66% | 1.73 | 1.53 | 0.77 | 1.34 |
| 27 | 2.75 | O 73% | 1.09 | 0.37 | 0.05 | 0.50 |
| 28 | 2.80 | O 72% | 1.74 | 2.19 | 0.79 | 1.58 |
| 29 | 2.83 | O 74% | 4.03 | 1.40 | 1.66 | 2.36 |
| 30 | 2.84 | O 78% | 0.58 | 0.53 | 0.54 | 0.55 |
| 31 | 2.96 | O 62% | 1.87 | 0.85 | −0.15 | 0.86 |
| 32 | 3.07 | O 72% | 0.62 | 0.51 | 0.32 | 0.48 |
| 33 | 3.12 | O 79% | 2.95 | 1.24 | 1.24 | 1.81 |
| 34 | 3.15 | O 80% | 0.95 | 0.94 | 0.90 | 0.93 |
| 35 | 3.18 | O 72% | 1.19 | 2.15 | 1.48 | 1.61 |
| 36 | 3.21 | O 62% | 1.36 | 0.03 | 0.66 | 0.68 |
| 37 | 3.25 | O 78% | 1.81 | 1.57 | 1.04 | 1.47 |
| 38 | 3.42 | O 67% | 0.57 | 0.32 | 0.65 | 0.51 |
| 39 | 3.43 | O 68% | 1.14 | 1.23 | 0.79 | 1.05 |
| 40 | 3.47 | O 72% | 1.38 | 1.05 | 1.02 | 1.15 |
| 41 | 3.55 | O 59% | 1.72 | 1.63 | 1.08 | 1.48 |
| 42 | 3.60 | O 62% | 1.58 | 0.70 | 1.57 | 1.28 |
| 43 | 3.61 | O 69% | 1.39 | 2.41 | 0.90 | 1.57 |
| 44 | 3.63 | O 73% | 1.23 | 1.55 | 0.94 | 1.24 |
| 45 | 3.68 | O 62% | 1.33 | 0.67 | 1.15 | 1.05 |
| 46 | 3.80 | O 76% | 0.72 | 1.19 | 1.11 | 1.00 |
| 47 | 3.87 | O 80% | 0.81 | 1.18 | 1.10 | 1.03 |
| 48 | 3.87 | O 81% | 0.81 | 1.18 | 1.10 | 1.03 |
| 49 | 3.93 | O 70% | 0.76 | 1.25 | 1.22 | 1.08 |
| 50 | 3.99 | O 72% | 2.05 | 0.99 | 0.51 | 1.18 |
| 51 | 4.04 | O 75% | 1.01 | 1.73 | 1.28 | 1.34 |
| 52 | 4.13 | O 75% | 1.86 | 2.06 | 0.89 | 1.60 |
| 53 | 4.13 | O 75% | 1.86 | 2.06 | 0.89 | 1.60 |
| 54 | 4.20 | O 62% | 1.06 | 2.24 | 1.10 | 1.47 |
| 55 | 4.28 | O 74% | 1.37 | 1.07 | 1.55 | 1.33 |
| 56 | 4.30 | O 90% | 0.29 | 1.16 | 0.84 | 0.77 |
| 57 | 4.38 | O 79% | 1.91 | 1.01 | 1.09 | 1.33 |
| 58 | 4.40 | O 71% | 1.56 | 1.65 | 1.52 | 1.58 |
| 59 | 4.45 | O 88% | 0.64 | 0.07 | 0.23 | 0.31 |
| 60 | 4.50 | O 73% | 1.88 | 2.18 | 0.98 | 1.68 |
| 61 | 4.52 | O 77% | 1.77 | 2.07 | 1.25 | 1.70 |
| 62 | 4.66 | O 76% | 1.24 | 1.56 | 1.22 | 1.34 |
| 63 | 4.67 | O 67% | 1.58 | 2.73 | 1.21 | 1.84 |
| 64 | 4.69 | O 79% | 1.81 | 1.19 | 0.52 | 1.17 |
| 65 | 4.74 | O 71% | 1.36 | 1.17 | 1.42 | 1.32 |
| 66 | 4.79 | O 79% | 1.58 | 1.45 | 0.77 | 1.26 |
| 67 | 4.81 | O 76% | 1.71 | 1.40 | 1.16 | 1.42 |
| 68 | 4.88 | O 72% | 1.38 | 1.56 | 1.23 | 1.39 |
| 69 | 4.97 | O 84% | 1.19 | 0.92 | 0.73 | 0.95 |
| 70 | 4.99 | O 53% | 1.16 | 2.16 | 1.47 | 1.60 |
| 71 | 5.04 | O 84% | 1.23 | 1.23 | 0.78 | 1.08 |
| 72 | 5.06 | O 73% | 2.03 | 1.00 | 1.31 | 1.45 |
| 73 | 5.15 | O 77% | 1.26 | 2.20 | 0.83 | 1.43 |
| 74 | 5.21 | O 76% | 1.57 | 1.73 | 1.14 | 1.48 |
| 75 | 5.30 | O 63% | 0.87 | 1.20 | 1.67 | 1.25 |
| 76 | 5.31 | O 78% | 1.77 | 1.53 | 1.14 | 1.48 |
| 77 | 5.39 | O 61% | 1.24 | 1.52 | 1.69 | 1.48 |
| 78 | 5.53 | O 89% | 1.63 | 1.94 | 1.60 | 1.72 |
| 79 | 5.54 | O 57% | 1.30 | 1.46 | 1.49 | 1.41 |
| 80 | 5.63 | O 56% | 1.90 | 1.76 | 1.71 | 1.79 |
| 81 | 5.72 | O 78% | 1.39 | 1.74 | 1.71 | 1.62 |
| 82 | 5.78 | O 68% | 1.80 | 1.84 | 0.90 | 1.51 |
| 83 | 5.80 | O 69% | 1.21 | 1.13 | 1.26 | 1.20 |
| 84 | 5.92 | O 60% | 1.63 | 1.08 | 1.29 | 1.33 |
| 85 | 6.19 | O 57% | 0.57 | 2.44 | 1.03 | 1.35 |
| 86 | 6.29 | O 49% | 1.65 | 1.56 | 0.96 | 1.39 |
| 87 | 6.31 | O 57% | 1.74 | 1.16 | 2.00 | 1.63 |
| 88 | 6.36 | Na 49% | 1.56 | 1.88 | 1.76 | 1.73 |
| 89 | 6.42 | O 53% | 0.98 | 1.45 | 1.17 | 1.20 |
| 90 | 6.57 | Na 58% | 1.65 | 1.09 | 1.22 | 1.32 |
| 91 | 6.62 | O 69% | 1.59 | 1.36 | 1.27 | 1.41 |
| 92 | 6.82 | Na 57% | 1.40 | 1.94 | 1.44 | 1.59 |
| 93 | 6.82 | Na 45% | 1.40 | 1.94 | 1.44 | 1.59 |
| 94 | 6.94 | O 49% | 1.54 | 1.10 | 2.52 | 1.72 |
| 95 | 7.42 | O 77% | 1.10 | 1.47 | 0.29 | 0.95 |
| 96 | 7.48 | O 74% | 1.45 | 1.81 | 0.62 | 1.30 |
| 97 | 7.62 | Na 60% | 1.13 | 1.67 | 1.35 | 1.38 |
| 98 | 7.63 | Na 53% | 1.39 | 1.85 | 1.67 | 1.63 |
| 99 | 8.48 | O 76% | 0.54 | 0.08 | 1.35 | 0.66 |
| 100 | 8.49 | O 76% | 0.49 | 0.30 | 1.20 | 0.67 |
| 101 | 8.97 | O 86% | 1.14 | 1.30 | 1.00 | 1.15 |
| 102 | 9.12 | O 83% | 0.17 | 1.09 | −0.16 | 0.36 |
| 103 | 9.27 | O 79% | 0.86 | 1.16 | 0.91 | 0.98 |
| 104 | 9.45 | O 79% | 0.26 | 0.91 | −0.11 | 0.35 |
| 105 | 11.11 | O 89% | −0.01 | −0.25 | 1.01 | 0.25 |
| 106 | 11.12 | O 90% | 0.08 | −0.15 | 1.06 | 0.33 |
| 107 | 15.26 | O 90% | 0.29 | 0.96 | −0.11 | 0.38 |
| 108 | 15.37 | O 89% | 0.30 | 0.93 | −0.11 | 0.37 |
| 109 | 21.41 | O 95% | 0.05 | 0.01 | 0.07 | 0.04 |
| 110 | 21.42 | O 95% | 0.05 | 0.01 | 0.07 | 0.04 |
| 111 | 21.48 | O 93% | 0.03 | 0.02 | 0.11 | 0.05 |
| 112 | 21.50 | O 93% | −0.01 | 0.00 | 0.09 | 0.03 |
| 113 | 21.56 | O 93% | 0.11 | 0.04 | 0.15 | 0.10 |
| 114 | 21.61 | O 93% | 0.06 | 0.04 | 0.13 | 0.08 |
| 115 | 21.62 | O 94% | −0.07 | −0.01 | 0.03 | −0.02 |
| 116 | 21.63 | O 94% | −0.07 | −0.01 | 0.03 | −0.01 |
| 117 | 21.65 | O 95% | 0.08 | 0.00 | 0.12 | 0.06 |
| 118 | 21.69 | O 95% | 0.08 | 0.00 | 0.11 | 0.06 |
| 119 | 21.94 | O 93% | 0.01 | 0.03 | 0.13 | 0.06 |
| 120 | 21.96 | O 93% | 0.01 | 0.02 | 0.12 | 0.05 |
| 121 | 22.22 | O 94% | 0.09 | 0.08 | 0.02 | 0.06 |
| 122 | 22.26 | O 94% | 0.09 | 0.10 | 0.03 | 0.07 |
| 123 | 22.51 | O 94% | 0.14 | 0.09 | 0.14 | 0.12 |
| 124 | 22.52 | O 94% | 0.14 | 0.09 | 0.14 | 0.13 |
| 125 | 22.89 | O 94% | 0.05 | 0.13 | 0.11 | 0.09 |
| 126 | 22.89 | O 94% | 0.05 | 0.13 | 0.11 | 0.09 |
| 127 | 22.95 | O 94% | 0.12 | 0.11 | 0.13 | 0.12 |
| 128 | 22.95 | O 94% | 0.12 | 0.11 | 0.13 | 0.12 |
| 129 | 23.02 | O 93% | 0.11 | 0.07 | 0.16 | 0.11 |
| 130 | 23.05 | O 93% | 0.10 | 0.07 | 0.16 | 0.11 |
| 131 | 23.13 | O 92% | 0.01 | 0.22 | 0.03 | 0.09 |
| 132 | 23.14 | O 92% | 0.03 | 0.22 | 0.04 | 0.10 |
| 133 | 24.25 | N 75% | 0.05 | 0.01 | 0.12 | 0.06 |
| 134 | 24.28 | N 75% | 0.05 | 0.02 | 0.12 | 0.06 |
| 135 | 24.58 | N 77% | 0.06 | 0.07 | 0.00 | 0.04 |
| 136 | 24.58 | N 77% | −0.01 | 0.03 | 0.01 | 0.01 |
| 137 | 24.59 | N 77% | 0.00 | 0.03 | 0.01 | 0.01 |
| 138 | 24.66 | N 76% | 0.10 | 0.08 | 0.00 | 0.06 |
| 139 | 24.81 | N 77% | −0.03 | 0.01 | 0.00 | −0.01 |
| 140 | 24.84 | N 77% | 0.00 | 0.01 | 0.00 | 0.00 |
| 141 | 25.07 | N 77% | 0.02 | 0.04 | 0.02 | 0.02 |
| 142 | 25.07 | N 77% | 0.02 | 0.04 | 0.02 | 0.02 |
| 143 | 25.10 | N 76% | −0.01 | 0.02 | 0.01 | 0.01 |
| 144 | 25.12 | N 76% | −0.01 | 0.03 | 0.02 | 0.01 |
| 145 | 28.12 | H 93% | −0.46 | 0.48 | 0.12 | 0.05 |
| 146 | 28.12 | H 93% | −0.46 | 0.48 | 0.12 | 0.05 |
| 147 | 30.99 | O 87% | 0.21 | 0.01 | 0.38 | 0.20 |
| 148 | 31.03 | O 88% | 0.20 | 0.03 | 0.36 | 0.20 |
| 149 | 32.24 | O 97% | 0.11 | 0.12 | 0.10 | 0.11 |
| 150 | 32.28 | O 98% | 0.08 | 0.09 | 0.08 | 0.08 |
| 151 | 32.34 | O 97% | 0.15 | 0.15 | 0.12 | 0.14 |
| 152 | 32.36 | O 98% | 0.12 | 0.13 | 0.11 | 0.12 |
| 153 | 32.41 | O 99% | 0.06 | 0.08 | 0.05 | 0.07 |
| 154 | 32.41 | O 99% | 0.06 | 0.08 | 0.05 | 0.06 |
| 155 | 32.46 | O 99% | 0.04 | 0.06 | 0.07 | 0.06 |
| 156 | 32.48 | O 99% | 0.05 | 0.07 | 0.08 | 0.07 |
| 157 | 32.57 | O 99% | 0.06 | 0.03 | 0.14 | 0.08 |
| 158 | 32.59 | O 99% | 0.06 | 0.04 | 0.14 | 0.08 |
| 159 | 36.70 | H 93% | −0.05 | 0.02 | −0.08 | −0.04 |
| 160 | 36.72 | H 93% | −0.06 | 0.02 | −0.08 | −0.04 |
| 161 | 39.13 | N 63% | 0.02 | 0.13 | 0.04 | 0.06 |
| 162 | 39.37 | N 63% | 0.09 | 0.15 | 0.10 | 0.11 |
| 163 | 39.96 | N 69% | 0.03 | 0.04 | 0.08 | 0.05 |
| 164 | 40.16 | N 71% | 0.09 | 0.10 | 0.20 | 0.13 |
| 165 | 40.28 | N 71% | 0.07 | 0.01 | 0.20 | 0.09 |
| 166 | 40.76 | N 70% | 0.07 | 0.07 | 0.12 | 0.09 |
| 167 | 40.89 | N 70% | 0.11 | 0.10 | 0.16 | 0.12 |
| 168 | 41.33 | N 71% | 0.09 | 0.15 | 0.04 | 0.09 |
| 169 | 41.38 | N 71% | 0.09 | 0.12 | 0.07 | 0.09 |
| 170 | 41.78 | N 70% | 0.13 | 0.09 | 0.10 | 0.10 |
| 171 | 41.91 | N 71% | 0.07 | 0.13 | 0.10 | 0.10 |
| 172 | 42.23 | N 70% | 0.09 | 0.10 | 0.06 | 0.08 |
| 173 | 43.34 | N 71% | 0.07 | 0.04 | 0.13 | 0.08 |
| 174 | 43.66 | N 70% | 0.08 | 0.16 | 0.11 | 0.12 |
| 175 | 43.80 | N 70% | 0.06 | 0.07 | 0.09 | 0.07 |
| 176 | 44.11 | N 70% | −0.05 | −0.03 | 0.07 | 0.00 |
| 177 | 44.25 | N 70% | 0.11 | 0.11 | 0.09 | 0.10 |
| 178 | 44.39 | N 70% | 0.07 | 0.12 | 0.11 | 0.10 |
| 179 | 44.80 | N 70% | −0.01 | 0.02 | 0.10 | 0.04 |
| 180 | 45.15 | N 69% | 0.14 | 0.10 | 0.10 | 0.11 |
| 181 | 45.45 | N 70% | 0.03 | 0.09 | 0.13 | 0.08 |
| 182 | 45.55 | N 69% | 0.10 | 0.12 | 0.08 | 0.10 |
| 183 | 46.12 | N 69% | 0.02 | 0.13 | −0.14 | 0.00 |
| 184 | 47.14 | N 69% | 0.00 | 0.16 | −0.17 | 0.00 |
| 185 | 98.93 | H 94% | 0.21 | −0.13 | 0.05 | 0.04 |
| 186 | 99.06 | H 94% | 0.20 | −0.13 | 0.05 | 0.04 |

Over the whole mesh, with the branches numbered by frequency at each wave vector:

| Branch | Range (THz) | Mean γ | Its standard deviation | Heat capacity at 300 K (k) | Mostly |
| --- | --- | --- | --- | --- | --- |
| 1 | 0.09i to 0.93 | 1.11 | 1.99 | 0.983 | Hg 55% |
| 2 | 0.22 to 0.96 | 0.10 | 0.82 | 0.999 | Hg 58% |
| 3 | 0.40 to 1.08 | 0.16 | 0.85 | 0.998 | Hg 62% |
| 4 | 0.69 to 1.11 | 0.22 | 0.47 | 0.998 | Hg 68% |
| 5 | 0.89 to 1.20 | 0.02 | 0.50 | 0.997 | Hg 66% |
| 6 | 1.03 to 1.22 | −0.04 | 0.44 | 0.997 | Hg 67% |
| 7 | 1.17 to 1.30 | −0.05 | 0.40 | 0.997 | Hg 69% |
| 8 | 1.26 to 1.34 | −0.11 | 0.49 | 0.996 | Hg 69% |
| 9 | 1.31 to 1.48 | 0.35 | 0.42 | 0.996 | Hg 60% |
| 10 | 1.38 to 1.49 | 0.40 | 0.35 | 0.996 | Hg 61% |
| 11 | 1.41 to 1.66 | 0.12 | 0.77 | 0.995 | O 43% |
| 12 | 1.51 to 1.71 | −0.26 | 0.69 | 0.994 | O 55% |
| 13 | 1.61 to 1.79 | 0.40 | 0.59 | 0.994 | O 58% |
| 14 | 1.71 to 1.84 | 0.81 | 0.55 | 0.993 | O 61% |
| 15 | 1.74 to 1.95 | 1.06 | 0.63 | 0.993 | O 62% |
| 16 | 1.84 to 1.99 | 0.60 | 1.02 | 0.992 | O 62% |
| 17 | 1.95 to 2.07 | 0.71 | 0.65 | 0.991 | O 60% |
| 18 | 2.01 to 2.15 | 0.60 | 0.50 | 0.991 | O 60% |
| 19 | 2.07 to 2.24 | 0.45 | 0.44 | 0.990 | O 59% |
| 20 | 2.19 to 2.31 | 0.31 | 0.45 | 0.989 | O 58% |
| 21 | 2.25 to 2.36 | 0.28 | 0.38 | 0.989 | O 56% |
| 22 | 2.30 to 2.42 | 0.46 | 0.36 | 0.988 | O 57% |
| 23 | 2.34 to 2.49 | 0.49 | 0.52 | 0.988 | O 60% |
| 24 | 2.41 to 2.54 | 0.61 | 0.63 | 0.987 | O 63% |
| 25 | 2.47 to 2.61 | 0.85 | 0.43 | 0.986 | O 66% |
| 26 | 2.50 to 2.66 | 0.81 | 0.42 | 0.986 | O 65% |
| 27 | 2.62 to 2.77 | 1.36 | 0.40 | 0.985 | O 69% |
| 28 | 2.66 to 2.80 | 1.15 | 0.41 | 0.984 | O 70% |
| 29 | 2.72 to 2.87 | 1.01 | 0.41 | 0.984 | O 68% |
| 30 | 2.75 to 2.90 | 1.07 | 0.36 | 0.983 | O 69% |
| 31 | 2.87 to 3.04 | 1.30 | 0.30 | 0.982 | O 68% |
| 32 | 2.95 to 3.09 | 1.18 | 0.28 | 0.981 | O 69% |
| 33 | 3.03 to 3.18 | 1.03 | 0.26 | 0.980 | O 69% |
| 34 | 3.09 to 3.19 | 0.81 | 0.32 | 0.979 | O 70% |
| 35 | 3.12 to 3.25 | 1.03 | 0.22 | 0.978 | O 69% |
| 36 | 3.17 to 3.28 | 1.03 | 0.25 | 0.978 | O 69% |
| 37 | 3.23 to 3.36 | 1.16 | 0.27 | 0.977 | O 69% |
| 38 | 3.29 to 3.41 | 1.17 | 0.26 | 0.976 | O 70% |
| 39 | 3.34 to 3.49 | 1.22 | 0.22 | 0.975 | O 71% |
| 40 | 3.40 to 3.54 | 1.21 | 0.20 | 0.975 | O 72% |
| 41 | 3.48 to 3.57 | 1.23 | 0.19 | 0.974 | O 71% |
| 42 | 3.54 to 3.61 | 1.19 | 0.24 | 0.973 | O 72% |
| 43 | 3.59 to 3.67 | 1.14 | 0.20 | 0.972 | O 70% |
| 44 | 3.64 to 3.73 | 1.14 | 0.19 | 0.972 | O 72% |
| 45 | 3.65 to 3.76 | 1.21 | 0.21 | 0.971 | O 74% |
| 46 | 3.70 to 3.80 | 1.17 | 0.17 | 0.970 | O 74% |
| 47 | 3.76 to 3.85 | 1.17 | 0.17 | 0.970 | O 74% |
| 48 | 3.79 to 3.96 | 1.04 | 0.17 | 0.969 | O 74% |
| 49 | 3.86 to 3.98 | 1.17 | 0.20 | 0.968 | O 75% |
| 50 | 3.92 to 4.05 | 1.22 | 0.15 | 0.967 | O 74% |
| 51 | 3.96 to 4.11 | 1.25 | 0.16 | 0.966 | O 75% |
| 52 | 4.03 to 4.14 | 1.25 | 0.18 | 0.965 | O 75% |
| 53 | 4.10 to 4.23 | 1.23 | 0.14 | 0.964 | O 74% |
| 54 | 4.18 to 4.27 | 1.26 | 0.19 | 0.963 | O 75% |
| 55 | 4.25 to 4.33 | 1.38 | 0.14 | 0.962 | O 75% |
| 56 | 4.29 to 4.36 | 1.26 | 0.16 | 0.961 | O 76% |
| 57 | 4.32 to 4.44 | 1.33 | 0.16 | 0.960 | O 76% |
| 58 | 4.35 to 4.48 | 1.37 | 0.14 | 0.959 | O 76% |
| 59 | 4.44 to 4.51 | 1.36 | 0.13 | 0.958 | O 78% |
| 60 | 4.47 to 4.56 | 1.38 | 0.11 | 0.958 | O 77% |
| 61 | 4.52 to 4.64 | 1.45 | 0.12 | 0.957 | O 75% |
| 62 | 4.57 to 4.69 | 1.36 | 0.13 | 0.956 | O 75% |
| 63 | 4.63 to 4.75 | 1.43 | 0.12 | 0.954 | O 74% |
| 64 | 4.67 to 4.78 | 1.38 | 0.14 | 0.954 | O 74% |
| 65 | 4.71 to 4.87 | 1.39 | 0.10 | 0.953 | O 75% |
| 66 | 4.77 to 4.90 | 1.36 | 0.11 | 0.952 | O 74% |
| 67 | 4.84 to 4.93 | 1.40 | 0.12 | 0.951 | O 74% |
| 68 | 4.88 to 4.96 | 1.34 | 0.13 | 0.950 | O 75% |
| 69 | 4.93 to 5.05 | 1.31 | 0.16 | 0.949 | O 77% |
| 70 | 4.99 to 5.08 | 1.30 | 0.14 | 0.948 | O 77% |
| 71 | 5.03 to 5.13 | 1.31 | 0.10 | 0.947 | O 76% |
| 72 | 5.10 to 5.17 | 1.30 | 0.11 | 0.946 | O 78% |
| 73 | 5.13 to 5.22 | 1.35 | 0.10 | 0.945 | O 78% |
| 74 | 5.21 to 5.30 | 1.39 | 0.10 | 0.943 | O 78% |
| 75 | 5.26 to 5.35 | 1.46 | 0.11 | 0.942 | O 71% |
| 76 | 5.29 to 5.40 | 1.48 | 0.10 | 0.941 | O 70% |
| 77 | 5.37 to 5.45 | 1.44 | 0.09 | 0.940 | O 74% |
| 78 | 5.44 to 5.56 | 1.43 | 0.11 | 0.938 | O 78% |
| 79 | 5.55 to 5.64 | 1.40 | 0.15 | 0.936 | O 69% |
| 80 | 5.60 to 5.69 | 1.44 | 0.17 | 0.935 | O 68% |
| 81 | 5.67 to 5.79 | 1.34 | 0.13 | 0.933 | O 65% |
| 82 | 5.70 to 5.85 | 1.34 | 0.10 | 0.932 | O 71% |
| 83 | 5.82 to 6.02 | 1.56 | 0.08 | 0.928 | O 55% |
| 84 | 5.92 to 6.08 | 1.56 | 0.10 | 0.927 | O 47% |
| 85 | 6.09 to 6.22 | 1.42 | 0.10 | 0.923 | O 51% |
| 86 | 6.17 to 6.30 | 1.48 | 0.12 | 0.921 | O 52% |
| 87 | 6.27 to 6.46 | 1.50 | 0.10 | 0.918 | O 55% |
| 88 | 6.36 to 6.48 | 1.45 | 0.08 | 0.917 | O 51% |
| 89 | 6.43 to 6.66 | 1.38 | 0.09 | 0.914 | O 50% |
| 90 | 6.49 to 6.69 | 1.41 | 0.07 | 0.912 | O 56% |
| 91 | 6.66 to 6.78 | 1.45 | 0.05 | 0.909 | Na 47% |
| 92 | 6.72 to 6.85 | 1.53 | 0.05 | 0.907 | O 47% |
| 93 | 6.83 to 6.96 | 1.52 | 0.12 | 0.905 | Na 49% |
| 94 | 6.89 to 7.15 | 1.51 | 0.09 | 0.902 | O 49% |
| 95 | 7.40 to 7.49 | 1.29 | 0.13 | 0.890 | O 55% |
| 96 | 7.43 to 7.58 | 1.31 | 0.13 | 0.888 | O 57% |
| 97 | 7.54 to 7.76 | 1.45 | 0.07 | 0.885 | Na 47% |
| 98 | 7.56 to 7.84 | 1.43 | 0.05 | 0.883 | O 51% |
| 99 | 8.42 to 8.52 | 0.63 | 0.05 | 0.860 | O 78% |
| 100 | 8.43 to 8.54 | 0.66 | 0.04 | 0.860 | O 75% |
| 101 | 8.97 to 9.13 | 1.09 | 0.06 | 0.842 | O 85% |
| 102 | 9.11 to 9.18 | 0.87 | 0.20 | 0.839 | O 83% |
| 103 | 9.18 to 9.33 | 0.49 | 0.21 | 0.836 | O 80% |
| 104 | 9.35 to 9.48 | 0.35 | 0.04 | 0.830 | O 79% |
| 105 | 11.09 to 11.14 | 0.28 | 0.01 | 0.774 | O 90% |
| 106 | 11.12 to 11.20 | 0.28 | 0.01 | 0.772 | O 89% |
| 107 | 15.27 to 15.36 | 0.38 | 0.00 | 0.620 | O 89% |
| 108 | 15.34 to 15.38 | 0.38 | 0.00 | 0.619 | O 89% |
| 109 | 21.41 to 21.42 | 0.04 | 0.00 | 0.408 | O 95% |
| 110 | 21.41 to 21.42 | 0.04 | 0.00 | 0.408 | O 95% |
| 111 | 21.47 to 21.49 | 0.05 | 0.00 | 0.406 | O 93% |
| 112 | 21.48 to 21.50 | 0.04 | 0.01 | 0.405 | O 93% |
| 113 | 21.55 to 21.58 | 0.09 | 0.01 | 0.403 | O 93% |
| 114 | 21.59 to 21.61 | 0.07 | 0.01 | 0.402 | O 93% |
| 115 | 21.61 to 21.63 | −0.01 | 0.01 | 0.401 | O 94% |
| 116 | 21.62 to 21.63 | 0.00 | 0.01 | 0.401 | O 94% |
| 117 | 21.65 to 21.67 | 0.06 | 0.00 | 0.400 | O 95% |
| 118 | 21.67 to 21.70 | 0.06 | 0.00 | 0.399 | O 95% |
| 119 | 21.94 to 21.95 | 0.06 | 0.00 | 0.391 | O 93% |
| 120 | 21.96 to 21.97 | 0.05 | 0.00 | 0.391 | O 93% |
| 121 | 22.21 to 22.24 | 0.07 | 0.00 | 0.383 | O 94% |
| 122 | 22.24 to 22.27 | 0.07 | 0.00 | 0.382 | O 94% |
| 123 | 22.50 to 22.52 | 0.12 | 0.00 | 0.374 | O 94% |
| 124 | 22.52 to 22.54 | 0.12 | 0.00 | 0.374 | O 94% |
| 125 | 22.87 to 22.89 | 0.10 | 0.00 | 0.363 | O 94% |
| 126 | 22.88 to 22.89 | 0.09 | 0.00 | 0.363 | O 94% |
| 127 | 22.93 to 22.96 | 0.12 | 0.00 | 0.361 | O 94% |
| 128 | 22.95 to 22.98 | 0.12 | 0.00 | 0.361 | O 94% |
| 129 | 23.00 to 23.05 | 0.11 | 0.00 | 0.359 | O 94% |
| 130 | 23.03 to 23.05 | 0.11 | 0.00 | 0.358 | O 93% |
| 131 | 23.12 to 23.14 | 0.09 | 0.00 | 0.356 | O 92% |
| 132 | 23.14 to 23.15 | 0.10 | 0.00 | 0.355 | O 92% |
| 133 | 24.26 to 24.28 | 0.06 | 0.00 | 0.324 | N 75% |
| 134 | 24.27 to 24.31 | 0.06 | 0.00 | 0.323 | N 75% |
| 135 | 24.58 to 24.59 | 0.03 | 0.01 | 0.315 | N 77% |
| 136 | 24.58 to 24.59 | 0.01 | 0.00 | 0.315 | N 77% |
| 137 | 24.59 to 24.62 | 0.03 | 0.01 | 0.315 | N 77% |
| 138 | 24.62 to 24.66 | 0.06 | 0.00 | 0.314 | N 76% |
| 139 | 24.81 to 24.83 | 0.00 | 0.00 | 0.309 | N 77% |
| 140 | 24.83 to 24.84 | 0.00 | 0.00 | 0.309 | N 77% |
| 141 | 25.07 to 25.08 | 0.02 | 0.00 | 0.302 | N 77% |
| 142 | 25.07 to 25.09 | 0.02 | 0.00 | 0.302 | N 77% |
| 143 | 25.10 to 25.11 | 0.01 | 0.00 | 0.302 | N 76% |
| 144 | 25.11 to 25.14 | 0.01 | 0.00 | 0.301 | N 76% |
| 145 | 28.03 to 28.21 | 0.05 | 0.00 | 0.230 | H 93% |
| 146 | 28.06 to 28.22 | 0.06 | 0.00 | 0.230 | H 93% |
| 147 | 30.97 to 31.02 | 0.20 | 0.00 | 0.175 | O 87% |
| 148 | 31.01 to 31.08 | 0.20 | 0.00 | 0.174 | O 88% |
| 149 | 32.22 to 32.28 | 0.11 | 0.00 | 0.155 | O 97% |
| 150 | 32.27 to 32.29 | 0.10 | 0.01 | 0.154 | O 98% |
| 151 | 32.32 to 32.36 | 0.12 | 0.01 | 0.153 | O 98% |
| 152 | 32.34 to 32.38 | 0.12 | 0.00 | 0.153 | O 98% |
| 153 | 32.39 to 32.42 | 0.07 | 0.00 | 0.152 | O 99% |
| 154 | 32.41 to 32.43 | 0.07 | 0.00 | 0.152 | O 99% |
| 155 | 32.45 to 32.47 | 0.06 | 0.00 | 0.151 | O 99% |
| 156 | 32.47 to 32.49 | 0.06 | 0.00 | 0.151 | O 99% |
| 157 | 32.57 to 32.59 | 0.08 | 0.00 | 0.150 | O 99% |
| 158 | 32.58 to 32.60 | 0.08 | 0.00 | 0.150 | O 99% |
| 159 | 36.68 to 36.76 | −0.04 | 0.00 | 0.098 | H 93% |
| 160 | 36.73 to 36.76 | −0.04 | 0.00 | 0.097 | H 93% |
| 161 | 39.07 to 39.33 | 0.07 | 0.01 | 0.075 | N 63% |
| 162 | 39.34 to 39.54 | 0.10 | 0.01 | 0.073 | N 64% |
| 163 | 39.98 to 40.27 | 0.08 | 0.01 | 0.067 | N 70% |
| 164 | 40.16 to 40.30 | 0.11 | 0.01 | 0.067 | N 71% |
| 165 | 40.27 to 40.61 | 0.11 | 0.01 | 0.065 | N 70% |
| 166 | 40.41 to 40.76 | 0.11 | 0.01 | 0.064 | N 70% |
| 167 | 40.76 to 41.18 | 0.11 | 0.01 | 0.061 | N 71% |
| 168 | 41.17 to 41.37 | 0.10 | 0.01 | 0.059 | N 71% |
| 169 | 41.40 to 41.74 | 0.10 | 0.01 | 0.057 | N 71% |
| 170 | 41.64 to 41.86 | 0.09 | 0.00 | 0.056 | N 71% |
| 171 | 41.91 to 42.22 | 0.08 | 0.01 | 0.055 | N 71% |
| 172 | 42.11 to 42.35 | 0.08 | 0.00 | 0.053 | N 71% |
| 173 | 43.33 to 43.64 | 0.08 | 0.00 | 0.046 | N 71% |
| 174 | 43.68 to 43.81 | 0.09 | 0.01 | 0.045 | N 70% |
| 175 | 43.80 to 44.10 | 0.09 | 0.01 | 0.044 | N 70% |
| 176 | 44.07 to 44.24 | 0.08 | 0.03 | 0.043 | N 70% |
| 177 | 44.22 to 44.55 | 0.08 | 0.01 | 0.042 | N 70% |
| 178 | 44.32 to 44.69 | 0.08 | 0.02 | 0.041 | N 70% |
| 179 | 44.78 to 45.15 | 0.05 | 0.01 | 0.039 | N 70% |
| 180 | 45.07 to 45.28 | 0.07 | 0.03 | 0.038 | N 70% |
| 181 | 45.24 to 45.61 | 0.08 | 0.01 | 0.037 | N 69% |
| 182 | 45.27 to 45.87 | 0.09 | 0.01 | 0.036 | N 69% |
| 183 | 46.15 to 46.85 | 0.00 | 0.00 | 0.033 | N 69% |
| 184 | 46.85 to 47.13 | 0.00 | 0.00 | 0.031 | N 69% |
| 185 | 98.93 to 99.08 | 0.04 | 0.00 | 0.000 | H 94% |
| 186 | 99.00 to 99.27 | 0.04 | 0.00 | 0.000 | H 94% |

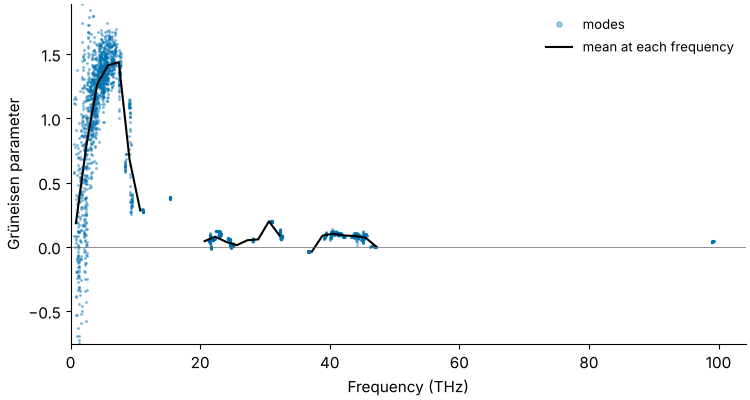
The volume Grüneisen parameters of 2,500 modes of S4 picked at random from the mesh, of which 25 lie outside the plot. A positive one softens as the crystal swells. Modes with a negative one hold 6.4% of the heat capacity at 300 K.

#### Expansion to first order

Warming at a fixed cell builds up a thermal pressure, positive in compression, whose slope with temperature is Σ c·γᵢ/V over the modes, where c is a mode's heat capacity. Letting the cell yield turns that into α = S·Σ c·γ/V. At 300 K, Cv = 1.9146 k per atom and V = 12.203 Å³ per atom, so Cv/V = 2.1662 MPa/K.

| Direction | γ, weighted by heat capacity | Thermal pressure's slope (MPa/K) | α (10⁻⁶/K) |
| --- | --- | --- | --- |
| xx | 1.050 | 2.275 | 60.88 |
| yy | 0.976 | 2.114 | 29.48 |
| zz | 0.628 | 1.359 | −10.02 |
| yz | 0.000 | 0.000 | 0.00 |
| xz | 0.051 | 0.111 | 21.45 |
| xy | 0.000 | 0.000 | 0.00 |

The first three add up to a volume coefficient of 80.3×10⁻⁶/K, and the shears are engineering strains. The tensor's principal values are −11.6, 29.5, 62.5×10⁻⁶/K. Zero-point motion alone swells the static cell by 1.28% in volume. The heat capacity at constant pressure adds T·V·α·C·α, which is 0.0503 k per atom at 300 K.

| T (K) | γ = αBV/Cv | α along a (10⁻⁶/K) | along b | along c | α volume | Volume over the static one (%) | Cp (J/(K mol of atoms)) |
| --- | --- | --- | --- | --- | --- | --- | --- |
| 30 | 0.625 | 15.96 | 4.44 | −11.68 | 8.86 | 1.284 | 2.553 |
| 40 | 0.756 | 23.40 | 6.91 | −13.95 | 16.56 | 1.296 | 3.948 |
| 50 | 0.847 | 29.98 | 9.67 | −14.99 | 24.91 | 1.317 | 5.302 |
| 75 | 0.964 | 41.91 | 15.87 | −15.02 | 43.07 | 1.403 | 8.071 |
| 100 | 1.009 | 48.93 | 20.19 | −14.06 | 55.40 | 1.527 | 9.949 |
| 125 | 1.024 | 53.13 | 23.03 | −13.15 | 63.36 | 1.677 | 11.242 |
| 150 | 1.024 | 55.76 | 24.95 | −12.44 | 68.62 | 1.842 | 12.217 |
| 200 | 0.996 | 58.66 | 27.28 | −11.47 | 74.82 | 2.202 | 13.764 |
| 250 | 0.952 | 60.09 | 28.62 | −10.84 | 78.22 | 2.586 | 15.107 |
| 300 | 0.908 | 60.88 | 29.48 | −10.38 | 80.35 | 2.982 | 16.337 |
| 350 | 0.868 | 61.36 | 30.10 | −10.03 | 81.79 | 3.388 | 17.457 |
| 400 | 0.834 | 61.66 | 30.56 | −9.74 | 82.84 | 3.800 | 18.462 |
| 450 | 0.805 | 61.87 | 30.91 | −9.51 | 83.64 | 4.216 | 19.354 |
| 500 | 0.782 | 62.02 | 31.19 | −9.33 | 84.26 | 4.636 | 20.141 |

Under 30 K the mesh is too coarse for the few modes that count. By 600 K the strain from warming has passed 1.7% in the mean or 3% in one direction, and a theory of first order gives no value.

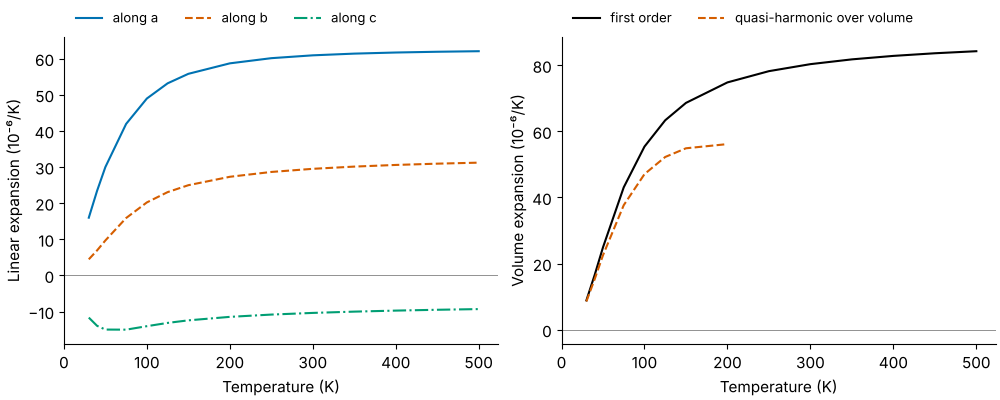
The coefficients of thermal expansion of S4, along the conventional cell's axes to first order (left) and of its volume (right). The first-order curves end before the strain from warming passes 1.7% in the mean or 3% in one direction. The quasi-harmonic curve ends where its least free energy leaves the volumes in the fit, or at 1,000 K.

#### The quasi-harmonic approximation over volume

At each of these volumes the cell's shape and the atoms were relaxed in the static potential, and the phonons were calculated again. Energies are in meV per atom, the static one being measured from the static minimum.

| Change (%) | Volume (Å³/atom) | Static energy | Static pressure (GPa) | Lowest mode (THz) | Mean (THz) | Phonons' free energy at 0 K | 300 K | 600 K | 900 K | In the fit |
| --- | --- | --- | --- | --- | --- | --- | --- | --- | --- | --- |
| −3.5 | 11.776 | 1.23 | 0.967 | 0.04i | 16.650 | 103.29 | 67.22 | −22.21 | −144.14 | yes |
| −2.0 | 11.959 | 0.39 | 0.525 | 0.07i | 16.584 | 102.88 | 66.25 | −23.98 | −146.74 | yes |
| −1.0 | 12.081 | 0.09 | 0.251 | 0.07i | 16.539 | 102.60 | 65.50 | −25.38 | −148.80 | yes |
| 0.0 | 12.203 | 0.00 | 0.000 | 0.09i | 16.496 | 102.34 | 64.82 | −26.64 | −150.67 | yes |
| 1.0 | 12.325 | 0.09 | −0.238 | 0.12i | 16.459 | 102.10 | 64.26 | −27.68 | −152.19 | yes |
| 2.0 | 12.447 | 0.36 | −0.459 | 0.10i | 16.429 | 101.92 | 63.89 | −28.34 | −153.16 | yes |
| 3.5 | 12.630 | 1.01 | −0.691 | 0.19i | 16.358 | 101.48 | 62.26 | −31.48 | −157.82 | no |
| 5.0 | 12.813 | 1.92 | −0.899 | 0.22i | 16.316 | 101.22 | 61.59 | −32.72 | −159.65 | no |
| 7.0 | 13.057 | 3.43 | −1.064 | 0.26i | 16.274 | 100.96 | 60.75 | −34.32 | −162.02 | no |
| 9.5 | 13.362 | 5.55 | −1.151 | 0.30i | 16.232 | 100.70 | 59.64 | −36.45 | −165.18 | no |

Modes that are imaginary or under 0.1 THz are left out of the sums, and take their entropy with them. So the fit uses the longest run of volumes round the static one in which a real lowest mode keeps a third of its frequency, the share that is left out changes by under 0.05%, the cell relaxed, and the results lie on smooth curves.

The static energy is fitted by a third-order Birch–Murnaghan curve, which gives the calculated pressures within 0.01 GPa, and the phonons' free energy by a parabola, which misses it at 300 K by at most 0.098 meV per atom. Their sum F is least at the equilibrium volume. There B = V·∂²F/∂V², α = (∂s/∂V)/B with s the entropy, and Cp = Cv + T·V·B·α².

| T (K) | Volume (Å³/atom) | B (GPa) | α volume (10⁻⁶/K) | The same to first order | Cp (J/(K mol of atoms)) |
| --- | --- | --- | --- | --- | --- |
| 0 | 12.3505 | 25.2 | 0.0 | 0.0 | 0.000 |
| 50 | 12.3554 | 25.4 | 22.5 | 24.9 | 5.381 |
| 75 | 12.3648 | 25.6 | 37.7 | 43.1 | 8.153 |
| 100 | 12.3780 | 25.9 | 47.1 | 55.4 | 10.010 |
| 125 | 12.3935 | 26.2 | 52.3 | 63.4 | 11.275 |
| 150 | 12.4101 | 26.5 | 54.9 | 68.6 | 12.218 |
| 200 | 12.4448 | 27.2 | 56.2 | 74.8 | 13.702 |

By 250 K the least free energy has left the volumes in the fit, and no value is given.

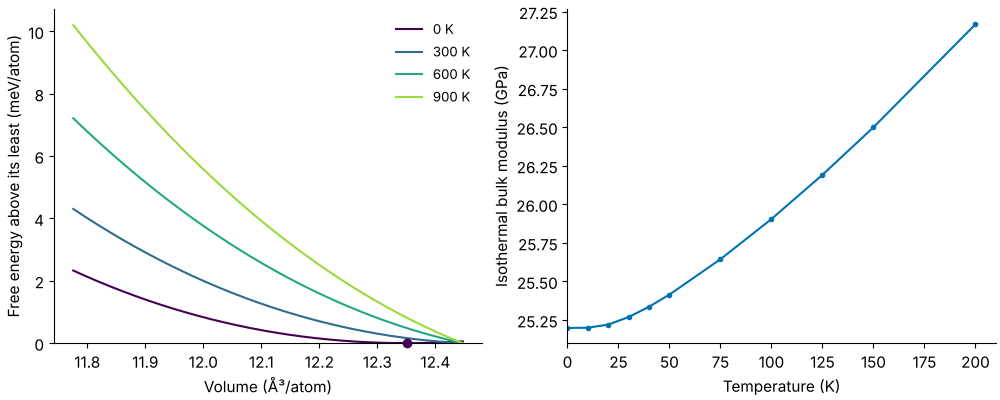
The fitted quasi-harmonic free energy of S4 against volume, each curve measured from its own lowest value, with a dot on each minimum that lies inside the range (left). The bulk modulus is the curvature at the minimum (right).

#### Error bars

The first-order calculation was repeated with a supercell of 248 atoms, a mesh of 6×6×4 and strains of ±1.0%. Its lowest mode is 0.59i THz. At 300 K the two runs give the following.

| Run | α along a (10⁻⁶/K) | along b | along c | α volume | γ = αBV/Cv | Static B (GPa) | Cp (J/(K mol of atoms)) | Entropy (J/(K mol of atoms)) |
| --- | --- | --- | --- | --- | --- | --- | --- | --- |
| Main | 60.88 | 29.48 | −10.38 | 80.35 | 0.91 | 24.48 | 16.34 | 22.63 |
| Repeated | 26.95 | 43.28 | 8.38 | 78.73 | 0.89 | 24.35 | 16.22 | 22.50 |

The route over volume ends at 200 K, so the two theories' difference there is carried to 300 K in proportion to the temperature.

The potential was tested against r²SCAN+rVV10 in a cell of 62 atoms of S4, at rest and with every atom moved at random by about 0.06 Å along each axis, one way and then the opposite way. The part of the forces that changes sign is harmonic, and the part that keeps its sign is anharmonic.

| Part | DFT's rms force (eV/Å) | The potential's over DFT's, by least squares | Rms miss |
| --- | --- | --- | --- |
| Harmonic | 3.1508 | 0.99 | 3% |
| Anharmonic | 1.3440 | 0.95 | 5% |

Scaling each set of constants to match DFT gives a further row. The expansion goes as the cubic constants over the square of the harmonic ones, γ as their plain ratio, B as the harmonic ones, and the entropy as −1.5R times their logarithm.

| Value | Source | Arithmetic | Change |
| --- | --- | --- | --- |
| Volume expansion, first order (10⁻⁶/K) | supercell, mesh and strain | 78.73 − 80.35 | −1.62 |
| Volume expansion, first order (10⁻⁶/K) | the two theories | (56.15 − 74.82) × 300/200 | −28.00 |
| Volume expansion, first order (10⁻⁶/K) | the potential against DFT | 80.35 × (0.99²/0.95 − 1) | 2.55 |
| Grüneisen parameter, αBV/Cv | supercell, mesh and strain | 0.89 − 0.91 | −0.02 |
| Grüneisen parameter, αBV/Cv | the two theories | −28.00 × 0.0113, which is BV/Cv in 10⁶ K | −0.32 |
| Grüneisen parameter, αBV/Cv | the potential against DFT | 0.91 × (0.99/0.95 − 1) | 0.04 |
| Cp (J/(K mol of atoms)) | supercell, mesh and strain | 16.22 − 16.34 | −0.12 |
| Cp (J/(K mol of atoms)) | the expansion's bar | 2 × 28.16/103.56 × 0.42, which is Cp − Cv; 103.56 is the sum of the principal expansions without their signs | 0.23 |
| Vibrational entropy (J/(K mol of atoms)) | supercell, mesh and strain | 22.50 − 22.63 | −0.13 |
| Vibrational entropy (J/(K mol of atoms)) | the potential against DFT | 1.5R × ln 0.99 | −0.13 |
| Static bulk modulus (GPa) | supercell, mesh and strain | 24.35 − 24.48 | −0.13 |
| Static bulk modulus (GPa) | the potential against DFT | 24.48 × (1/0.99 − 1) | 0.25 |

A value's bar is the root of the sum of the squares of its changes, and at least one in the last place that is printed.

### The polymorph's values

| At 300 K | Value | Error bar | The bar covers |
| --- | --- | --- | --- |
| Volume expansion, first order (10⁻⁶/K) | 80.3 | ±28.2 | supercell, mesh and strain; the two theories; the potential against DFT |
| Grüneisen parameter, αBV/Cv | 0.91 | ±0.32 | supercell, mesh and strain; the two theories; the potential against DFT |
| Cp (J/(K mol of atoms)) | 16.34 | ±0.26 | supercell, mesh and strain; the expansion's bar |
| Vibrational entropy (J/(K mol of atoms)) | 22.63 | ±0.18 | supercell, mesh and strain; the potential against DFT |
| Static bulk modulus (GPa) | 24.5 | ±0.3 | supercell, mesh and strain; the potential against DFT |
| Cp (J/(g K)) | 0.589 | ±0.009 | supercell, mesh and strain; the expansion's bar |
| Debye temperature of the hot limit, from the mean square frequency (K) | 1457 | not calculated | nothing |

The linear expansion of S4 at 300 K, to first order and in 10⁻⁶/K, is:

| Run | Along a | Along b | Along c | Least principal value | Middle | Greatest |
| --- | --- | --- | --- | --- | --- | --- |
| Main | 60.9 | 29.5 | −10.4 | −11.6 | 29.5 | 62.5 |
| Repeated with other settings | 27.0 | 43.3 | 8.4 | 7.9 | 27.6 | 43.3 |

As a test, six supercells were drawn from the harmonic phonons' own distribution of displacements, with zero-point motion. This is the rms force that the harmonic constants miss in them, as a share of the whole, at the first of 100, 300 and 600 K where it passes 40%. A large share need not shift an element's mean frequency much.

| T (K) | All atoms of S4 | H | N | O | Na | Hg |
| --- | --- | --- | --- | --- | --- | --- |
| 100 | 26% | 51% | 21% | 29% | 29% | 24% |
| 600 | 58% | 57% | 35% | 67% | 72% | 52% |

No bar covers anharmonicity beyond the quasi-harmonic level or the functional's error. The test against DFT enters only as overall ratios of the forces in a fixed cell, and strains nothing, so the potential's error can be far over these bars, most of all in the bulk modulus. With the force constants interpolated between the supercell's own wave vectors, S4 has imaginary modes down to 0.22i THz, which are left out of any sum that meets them. At q = (0, 0, 1/5) in the conventional cell's reciprocal axes, interpolation gives 0.22i THz, and a supercell that holds that wave vector gives 0.29 THz. So that mode is an artefact of the interpolation. In S4 58% of the rms force at 600 K isn't harmonic, so its values at that temperature and above are rough. For H in S4 51% of the rms force isn't harmonic at 100 K, so that element's motion is rough from there. No separate long-range electric term is added to the phonons, so the splitting of longitudinal from transverse optical modes is missing at Γ and rough near it. Values above room temperature assume that the phase survives.

The quasi-harmonic bulk modulus rises on warming here, which is suspect. The scan over volume keeps the shape of least static energy at each volume, and not that of least free energy. In another structure, where that was tested by freeing all six strains, it had left the expansion above 300 K too low. So the quasi-harmonic values are rough, most of all when hot.

## Inelastic neutron scattering of polymorph S4

The phonons here are calculated in the learned interatomic potential that was used for the structure search.

A neutron that creates a phonon loses that phonon's energy, so the scattering at each momentum transfer Q maps the spectrum. For one mode of angular frequency ω and eigenvector e, the strength is |Σ b·exp(−Q·U·Q/2)·(Q·e)/√m|²·(n + 1)·ħ/(2ω). Σ runs over the primitive cell's N atoms, b is the natural element's coherent scattering length in pymatgen's table, U the atom's mean square displacement, m its mass and n the mode's occupation. The dynamical matrix is taken at Q with the atoms' positions in its phases, so e already holds the phase factor through which the atoms interfere. S(Q, E) is the sum of the strengths in an energy bin, averaged over the directions of Q, and divided by N and by the bin's width. Modes under 0.1 THz are left out.

### Polymorph S4

The phonons are the learned potential's, from a supercell of 496 atoms. In each of 40 shells of Q, 0.25 1/Å thick, 100 vectors were drawn at random. The table gives S(Q, E) in thousandths of fm² per meV and atom, averaged over ranges of Q in 1/Å. Empty rows are skipped. Below the optical modes the scattering comes from few of the vectors, and is the least sure. Warming fills the low modes, but its thermal factor also weakens every one-phonon line, so the warm spectrum can lie under the cold one at high energies.

| Energy (meV) | 20 K, Q 0 to 2 | 20 K, Q 2 to 4 | 20 K, Q 4 to 6 | 20 K, Q 6 to 8 | 20 K, Q 8 to 10 | 300 K, Q 2 to 10 |
| --- | --- | --- | --- | --- | --- | --- |
| 0.0 to 2.6 | 9.0 | 37.6 | 99.3 | 201.4 | 262.4 | 535.5 |
| 2.6 to 5.2 | 11.9 | 81.5 | 239.8 | 451.2 | 548.7 | 724.5 |
| 5.2 to 7.8 | 11.9 | 80.3 | 224.2 | 408.1 | 518.9 | 455.8 |
| 7.8 to 10.4 | 14.6 | 76.5 | 209.8 | 378.1 | 465.2 | 315.8 |
| 10.4 to 12.9 | 14.4 | 65.2 | 174.6 | 318.9 | 388.6 | 217.8 |
| 12.9 to 15.5 | 14.6 | 68.4 | 175.2 | 324.9 | 393.7 | 186.5 |
| 15.5 to 18.1 | 10.9 | 52.7 | 133.4 | 235.0 | 293.8 | 121.3 |
| 18.1 to 20.7 | 9.3 | 48.5 | 119.2 | 207.7 | 269.5 | 98.2 |
| 20.7 to 23.3 | 7.7 | 36.2 | 89.7 | 160.0 | 204.1 | 69.0 |
| 23.3 to 25.9 | 4.0 | 15.2 | 45.4 | 78.1 | 94.2 | 32.1 |
| 25.9 to 28.5 | 3.7 | 14.3 | 41.2 | 71.8 | 90.8 | 29.0 |
| 28.5 to 31.1 | 1.7 | 5.6 | 16.0 | 29.2 | 36.0 | 10.9 |
| 31.1 to 33.6 | 1.4 | 4.2 | 12.2 | 21.5 | 27.1 | 8.0 |
| 33.6 to 36.2 | 0.8 | 4.2 | 12.6 | 22.2 | 26.3 | 7.5 |
| 36.2 to 38.8 | 1.2 | 7.8 | 23.5 | 32.9 | 44.1 | 13.9 |
| 38.8 to 41.4 | 0.3 | 1.6 | 5.2 | 9.1 | 10.9 | 3.1 |
| 44.0 to 46.6 | 0.4 | 3.6 | 10.7 | 15.6 | 22.7 | 6.9 |
| 62.1 to 64.7 | 0.2 | 2.2 | 7.5 | 12.3 | 17.0 | 4.5 |
| 88.0 to 90.6 | 1.1 | 5.1 | 29.2 | 43.7 | 51.0 | 10.3 |
| 90.6 to 93.2 | 0.6 | 2.9 | 16.4 | 24.1 | 28.9 | 6.5 |
| 93.2 to 95.7 | 1.0 | 4.2 | 22.7 | 34.1 | 40.3 | 8.8 |
| 95.7 to 98.3 | 0.0 | 0.0 | 0.0 | 0.0 | 0.0 | 0.0 |
| 98.3 to 100.9 | 0.2 | 3.5 | 10.8 | 16.9 | 25.0 | 5.3 |
| 100.9 to 103.5 | 0.7 | 10.8 | 32.4 | 51.8 | 77.8 | 16.8 |
| 103.5 to 106.1 | 0.4 | 7.0 | 21.0 | 34.3 | 49.1 | 11.5 |
| 113.9 to 116.5 | 1.1 | 6.1 | 11.7 | 15.4 | 15.4 | 5.9 |
| 116.5 to 119.0 | 0.4 | 1.8 | 3.5 | 4.2 | 3.8 | 1.7 |
| 126.8 to 129.4 | 0.3 | 1.5 | 4.1 | 7.3 | 8.9 | 2.0 |
| 132.0 to 134.6 | 1.4 | 3.9 | 14.1 | 20.9 | 27.6 | 5.9 |
| 134.6 to 137.2 | 0.3 | 0.9 | 3.5 | 4.9 | 6.7 | 1.3 |
| 150.1 to 152.7 | 1.1 | 6.2 | 12.5 | 16.7 | 17.3 | 6.2 |
| 160.4 to 163.0 | 0.2 | 2.4 | 3.8 | 7.0 | 12.3 | 2.5 |
| 163.0 to 165.6 | 0.1 | 1.0 | 1.5 | 2.8 | 5.2 | 1.0 |
| 165.6 to 168.2 | 0.5 | 6.2 | 9.7 | 18.7 | 32.4 | 6.4 |
| 168.2 to 170.8 | 0.2 | 2.8 | 4.3 | 7.8 | 13.1 | 2.7 |
| 170.8 to 173.4 | 0.3 | 4.4 | 6.6 | 13.1 | 22.6 | 4.7 |
| 173.4 to 176.0 | 0.2 | 3.3 | 4.9 | 9.1 | 16.3 | 3.4 |
| 178.6 to 181.1 | 0.2 | 3.3 | 4.8 | 9.0 | 16.0 | 3.3 |
| 181.1 to 183.7 | 0.3 | 4.7 | 7.3 | 13.2 | 24.2 | 4.6 |
| 183.7 to 186.3 | 0.2 | 2.7 | 4.0 | 7.0 | 11.9 | 2.5 |
| 186.3 to 188.9 | 0.3 | 4.9 | 7.2 | 13.4 | 23.9 | 4.6 |
| 188.9 to 191.5 | 0.1 | 0.8 | 1.4 | 2.2 | 4.2 | 0.8 |
| 191.5 to 194.1 | 0.1 | 1.2 | 1.9 | 3.3 | 6.6 | 1.2 |
| 194.1 to 196.7 | 0.1 | 1.3 | 2.0 | 3.3 | 6.4 | 1.2 |
| 408.9 to 411.5 | 0.4 | 2.0 | 4.6 | 7.5 | 7.2 | 2.4 |

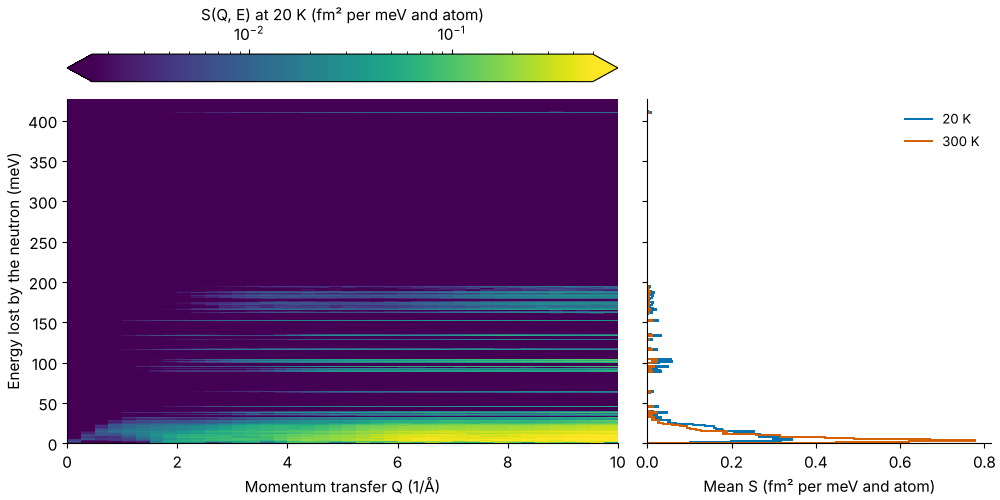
The coherent one-phonon scattering by a powder of S4 at 20 K (left, on a logarithmic scale), and its mean over Q from 2 to 10 1/Å at two temperatures (right). The speckle comes from sampling 100 vectors in each shell of Q.

These are the peaks of the mean spectrum at 20 K. A peak is a bin, 1.29 meV wide, that stands over three combined standard errors above the dip between it and any higher one. The search starts after the first bin that lies wholly above 0.1 THz, and at most the ten highest are listed.

| Energy (meV) | THz | S (fm² per meV and atom) | Standard error of S over ten batches of directions |
| --- | --- | --- | --- |
| 4.5 | 1.10 | 0.3423 | ±0.0037 |
| 7.1 | 1.72 | 0.3179 | ±0.0038 |
| 9.7 | 2.35 | 0.2999 | ±0.0042 |
| 14.9 | 3.60 | 0.2528 | ±0.0036 |
| 27.8 | 6.73 | 0.0551 | ±0.0006 |
| 38.2 | 9.23 | 0.0468 | ±0.0007 |
| 88.6 | 21.43 | 0.0332 | ±0.0004 |
| 95.1 | 23.00 | 0.0492 | ±0.0003 |
| 101.6 | 24.56 | 0.0578 | ±0.0005 |
| 104.2 | 25.19 | 0.0557 | ±0.0006 |

### Limits

As a test, six supercells were drawn from the harmonic phonons' own distribution of displacements, with zero-point motion. This is the rms force that the harmonic constants miss in them, as a share of the whole, at the first of 100, 300 and 600 K where it passes 40%. A large share need not shift an element's mean frequency much.

| T (K) | All atoms of S4 | H | N | O | Na | Hg |
| --- | --- | --- | --- | --- | --- | --- |
| 100 | 26% | 51% | 21% | 29% | 29% | 24% |
| 600 | 58% | 57% | 35% | 67% | 72% | 52% |

The bars cover the sampling alone. Incoherent scattering, absorption, scattering by several phonons and the modes' widths are left out, as is which Q and E an instrument can reach. With the force constants interpolated between the supercell's own wave vectors, S4 has imaginary modes down to 0.22i THz, which are left out of any sum that meets them. At q = (0, 0, 1/5) in the conventional cell's reciprocal axes, interpolation gives 0.22i THz, and a supercell that holds that wave vector gives 0.29 THz. So that mode is an artefact of the interpolation. In S4 58% of the rms force at 600 K isn't harmonic, so its values at that temperature and above are rough. For H in S4 51% of the rms force isn't harmonic at 100 K, so that element's motion is rough from there. No separate long-range electric term is added to the phonons, so the splitting of longitudinal from transverse optical modes is missing at Γ and rough near it. Neutrons are strongly absorbed by natural Hg, and that absorption is left out. Ordinary hydrogen scatters mostly incoherently, so a measured spectrum would follow its own motion instead.

## Powder patterns and thermal motion of polymorph S4

DFT here is VASP in r²SCAN+rVV10.

The phonons here are calculated in the learned interatomic potential that was used for the structure search.

A powder pattern is how a laboratory would recognise the phase. The lines' places follow from the cell by Bragg's law, λ = 2d sin θ, and their strengths from the structure factor F = Σ f·exp(−2π² g·U·g)·exp(2πi g·r), summed over the atoms. Here g is the reciprocal vector of length 1/d, r an atom's place, U its tensor of mean square displacements, and f its scattering strength. For X-rays f starts at the atomic number and falls with sin θ/λ, and for neutrons it's a fixed length, which doesn't grow with the atomic number. Both come from standard tables for neutral, natural atoms. The wavelength is set to λ = 1.5406 Å (copper Kα₁) throughout.

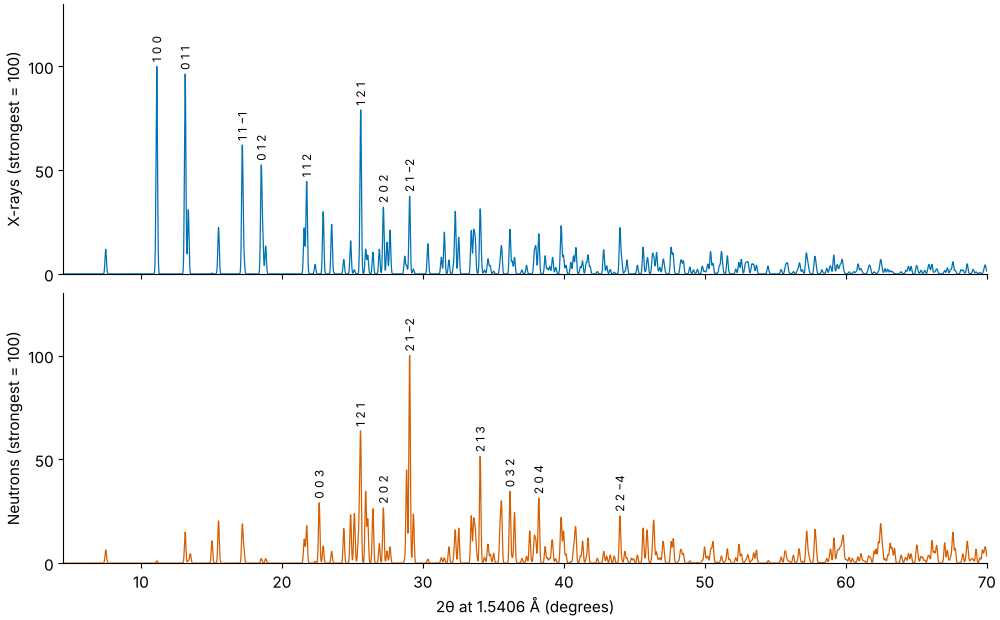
The calculated powder pattern of S4, for X-rays (top) and neutrons (bottom). Lines are given a full width of 0.12°, and some strong peaks are labelled, in the conventional cell of S4, by the reflection that adds the most at their top.

### Polymorph S4

DFT's static cell, in P2_1, has a = 7.791, b = 8.122 and c = 11.785 Å, with α = 90.0°, β = 91.0° and γ = 90.0°. The thermal strain comes from the learned potential's phonons in twelve strained cells. To first order it is the elastic compliance times Σ E·γ/V, where E is a mode's energy with its zero-point part, γ its Grüneisen tensor and V the volume. At 300 K that gives 2.02%, 1.07% and −0.12% along a, b and c. The cell then has a = 7.948, b = 8.209 and c = 11.771 Å, with α = 90.0°, β = 90.6° and γ = 90.0°, which is 3.0% larger in volume. The fractional coordinates are left as DFT's.

#### Thermal motion

An atom of mass m has U = Σ E·e·e*/(m·ω²), averaged over the mesh's wave vectors and summed over the branches, where E is a mode's energy with its zero-point part and e the atom's part of its eigenvector. These come from the learned potential's harmonic phonons, on a mesh of 8×8×4. A finite mesh misses a little of the longest waves' motion. At 300 K the distinct sites have the following, in Å², with B = 8π²U for the mean.

| Element and Wyckoff letter | x | y | z | Least U | Middle | Greatest | Mean U | B |
| --- | --- | --- | --- | --- | --- | --- | --- | --- |
| H a | 0.2502 | 0.2127 | 0.7909 | 0.0273 | 0.0326 | 0.0408 | 0.0336 | 2.65 |
| N a | 0.1034 | 0.1417 | 0.4739 | 0.0175 | 0.0205 | 0.0241 | 0.0207 | 1.63 |
| N a | 0.3880 | 0.3472 | 0.1260 | 0.0184 | 0.0248 | 0.0289 | 0.0240 | 1.90 |
| N a | 0.0695 | 0.9933 | 0.8796 | 0.0169 | 0.0227 | 0.0236 | 0.0211 | 1.66 |
| N a | 0.8472 | 0.2978 | 0.7514 | 0.0207 | 0.0226 | 0.0235 | 0.0223 | 1.76 |
| N a | 0.3712 | 0.7333 | 0.5028 | 0.0191 | 0.0245 | 0.0268 | 0.0235 | 1.85 |
| N a | 0.7015 | 0.0877 | 0.1068 | 0.0191 | 0.0215 | 0.0299 | 0.0235 | 1.86 |
| O a | 0.9131 | 0.5143 | 0.4669 | 0.0181 | 0.0312 | 0.0390 | 0.0294 | 2.32 |
| O a | 0.3734 | 0.7560 | 0.6129 | 0.0198 | 0.0263 | 0.0429 | 0.0297 | 2.34 |
| O a | 0.2254 | 0.6593 | 0.2346 | 0.0204 | 0.0287 | 0.0349 | 0.0280 | 2.21 |
| O a | 0.6524 | 0.0878 | 0.5273 | 0.0194 | 0.0330 | 0.0428 | 0.0317 | 2.51 |
| O a | 0.5485 | 0.0542 | 0.1235 | 0.0199 | 0.0236 | 0.0680 | 0.0372 | 2.93 |
| O a | 0.9958 | 0.4244 | 0.0380 | 0.0224 | 0.0301 | 0.0498 | 0.0341 | 2.69 |
| O a | 0.9654 | 0.3097 | 0.6839 | 0.0214 | 0.0456 | 0.0503 | 0.0391 | 3.09 |
| O a | 0.2557 | 0.6714 | 0.9799 | 0.0222 | 0.0242 | 0.0459 | 0.0308 | 2.43 |
| O a | 0.3090 | 0.3189 | 0.2141 | 0.0210 | 0.0352 | 0.0622 | 0.0395 | 3.12 |
| O a | 0.2288 | 0.2367 | 0.4922 | 0.0200 | 0.0263 | 0.0375 | 0.0279 | 2.20 |
| O a | 0.0896 | 0.9150 | 0.7881 | 0.0176 | 0.0304 | 0.0388 | 0.0289 | 2.28 |
| O a | 0.1150 | 0.1411 | 0.8880 | 0.0192 | 0.0245 | 0.0513 | 0.0317 | 2.50 |
| O a | 0.4756 | 0.9296 | 0.8734 | 0.0208 | 0.0378 | 0.0496 | 0.0361 | 2.85 |
| O a | 0.9968 | 0.1742 | 0.3975 | 0.0186 | 0.0253 | 0.0543 | 0.0327 | 2.59 |
| O a | 0.3925 | 0.8478 | 0.4384 | 0.0256 | 0.0307 | 0.0510 | 0.0358 | 2.83 |
| O a | 0.8181 | 0.0430 | 0.1726 | 0.0220 | 0.0346 | 0.0471 | 0.0346 | 2.73 |
| O a | 0.7930 | 0.4187 | 0.8068 | 0.0206 | 0.0330 | 0.0408 | 0.0315 | 2.49 |
| O a | 0.3536 | 0.2334 | 0.7446 | 0.0189 | 0.0203 | 0.0237 | 0.0210 | 1.66 |
| O a | 0.6699 | 0.7903 | 0.9666 | 0.0204 | 0.0277 | 0.0410 | 0.0297 | 2.35 |
| Na a | 0.0710 | 0.1529 | 0.0960 | 0.0218 | 0.0294 | 0.0345 | 0.0286 | 2.26 |
| Na a | 0.7777 | 0.9581 | 0.3598 | 0.0202 | 0.0287 | 0.0409 | 0.0300 | 2.36 |
| Na a | 0.8640 | 0.9386 | 0.6510 | 0.0180 | 0.0250 | 0.0295 | 0.0242 | 1.91 |
| Hg a | 0.4563 | 0.7586 | 0.1105 | 0.0186 | 0.0213 | 0.0267 | 0.0222 | 1.75 |
| Hg a | 0.3627 | 0.0057 | 0.6643 | 0.0168 | 0.0248 | 0.0297 | 0.0238 | 1.88 |

| T (K) | Mean U of H | Mean U of N | Mean U of O | Mean U of Na | Mean U of Hg |
| --- | --- | --- | --- | --- | --- |
| 0 | 0.0157 | 0.0037 | 0.0059 | 0.0054 | 0.0018 |
| 100 | 0.0202 | 0.0086 | 0.0122 | 0.0106 | 0.0078 |
| 200 | 0.0267 | 0.0155 | 0.0219 | 0.0188 | 0.0154 |
| 300 | 0.0336 | 0.0225 | 0.0321 | 0.0276 | 0.0230 |
| 400 | 0.0408 | 0.0296 | 0.0423 | 0.0364 | 0.0306 |
| 600 | 0.0561 | 0.0440 | 0.0630 | 0.0543 | 0.0459 |
| 900 | 0.0800 | 0.0656 | 0.0942 | 0.0812 | 0.0688 |

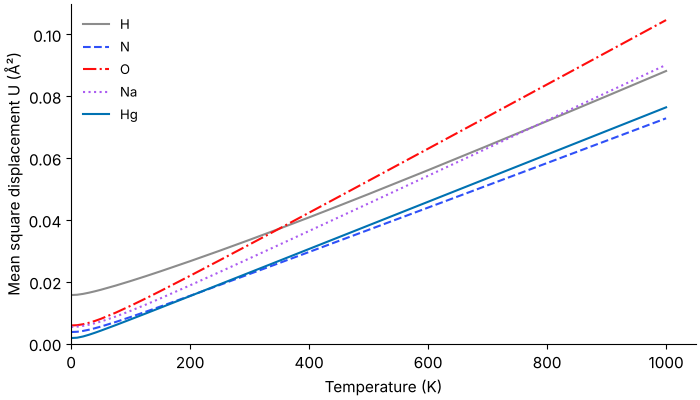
The harmonic mean square displacement along one direction in S4, averaged over directions and over each element's atoms. What remains at 0 K is zero-point motion.

#### The strongest X-ray line, worked through

For 1 0 0, d = 7.9475 Å, so 2θ = 11.12° and sin θ/λ = 0.0629 per Å. Each element's sum is over its atoms in the calculated cell of 62, and holds their phases and thermal factors.

| Element | f (electrons) | Sum, real part | Imaginary part |
| --- | --- | --- | --- |
| H | 0.94 | −0.003 | 0.000 |
| N | 6.65 | 1.045 | 0.000 |
| O | 7.68 | 1.801 | 0.000 |
| Na | 10.37 | 3.430 | 0.000 |
| Hg | 78.31 | −3.203 | 0.000 |

Adding f times each sum gives |F| = 194.5 electrons. The line's strength is |F|² times the number of equivalent reflections, 2, times the Lorentz and polarisation factor (1 + cos²2θ)/(sin²θ·cos θ) = 209.9. Neutrons have the same form without the factor 1 + cos²2θ.

#### Lines

From 2θ = 3.1° to 70°, 302 distinct reflections reach 1% of the strongest for X-rays or for neutrons. These are the 150 strongest. Reflections that overlap are listed apart.

| h k l | d (Å) | 2θ (°) | Equivalents | X-ray F (electrons) | X-ray strength (strongest = 100) | Neutron F (fm) | Neutron strength (strongest = 100) |
| --- | --- | --- | --- | --- | --- | --- | --- |
| 0 0 1 | 11.7703 | 7.50 | 2 | 45.0 | 11.8 | 13.1 | 6.4 |
| 1 0 0 | 7.9475 | 11.12 | 2 | 194.5 | 100.0 | 8.0 | 1.1 |
| 0 1 1 | 6.7330 | 13.14 | 4 | 159.7 | 96.3 | 24.7 | 15.0 |
| 1 0 −1 | 6.6214 | 13.36 | 2 | 130.1 | 30.9 | 9.9 | 1.2 |
| 1 0 1 | 6.5523 | 13.50 | 2 | 3.1 | 0.0 | 19.8 | 4.6 |
| 0 0 2 | 5.8851 | 15.04 | 2 | 16.6 | 0.4 | 33.9 | 10.8 |
| 1 1 0 | 5.7098 | 15.51 | 4 | 91.2 | 22.4 | 33.9 | 20.4 |
| 1 1 −1 | 5.1537 | 17.19 | 4 | 167.8 | 61.4 | 35.6 | 18.3 |
| 1 1 1 | 5.1209 | 17.30 | 4 | 60.4 | 7.9 | 21.2 | 6.4 |
| 0 1 2 | 4.7829 | 18.54 | 4 | 164.5 | 50.6 | 13.3 | 2.2 |
| 1 0 −2 | 4.7554 | 18.64 | 2 | 136.6 | 17.2 | 4.7 | 0.1 |
| 1 0 2 | 4.7042 | 18.85 | 2 | 122.1 | 13.5 | 18.9 | 2.2 |
| 1 1 −2 | 4.1148 | 21.58 | 4 | 127.0 | 22.0 | 32.8 | 10.0 |
| 1 1 2 | 4.0815 | 21.76 | 4 | 182.3 | 44.6 | 44.2 | 17.9 |
| 2 0 0 | 3.9737 | 22.35 | 2 | 84.7 | 4.5 | 14.2 | 0.9 |
| 0 0 3 | 3.9234 | 22.65 | 2 | 7.5 | 0.0 | 82.9 | 29.0 |
| 0 2 1 | 3.8754 | 22.93 | 4 | 157.8 | 29.9 | 31.7 | 8.3 |
| 2 0 −1 | 3.7779 | 23.53 | 2 | 204.9 | 23.9 | 38.2 | 5.7 |
| 1 2 0 | 3.6467 | 24.39 | 4 | 81.0 | 6.9 | 47.7 | 16.7 |
| 2 1 0 | 3.5767 | 24.87 | 4 | 125.4 | 15.9 | 57.5 | 23.3 |
| 0 1 3 | 3.5399 | 25.14 | 4 | 45.4 | 2.0 | 56.7 | 22.2 |
| 1 0 3 | 3.5024 | 25.41 | 2 | 2.2 | 0.0 | 50.3 | 8.5 |
| 1 2 −1 | 3.4885 | 25.51 | 4 | 22.2 | 0.5 | 58.5 | 23.0 |
| 1 2 1 | 3.4783 | 25.59 | 4 | 287.4 | 78.9 | 90.6 | 54.8 |
| 2 1 −1 | 3.4319 | 25.94 | 4 | 113.1 | 11.9 | 72.7 | 34.3 |
| 2 1 1 | 3.4125 | 26.09 | 4 | 99.1 | 9.0 | 57.1 | 20.9 |
| 0 2 2 | 3.3665 | 26.45 | 4 | 108.4 | 10.5 | 64.6 | 26.2 |
| 2 0 −2 | 3.3107 | 26.91 | 2 | 166.2 | 11.9 | 56.1 | 9.6 |
| 2 0 2 | 3.2762 | 27.20 | 2 | 276.8 | 32.2 | 94.6 | 26.6 |
| 1 1 −3 | 3.2459 | 27.46 | 4 | 136.3 | 15.3 | 31.4 | 5.8 |
| 1 1 3 | 3.2214 | 27.67 | 4 | 161.6 | 21.1 | 36.8 | 7.8 |
| 1 2 −2 | 3.1071 | 28.71 | 4 | 106.3 | 8.5 | 14.2 | 1.1 |
| 1 2 2 | 3.0927 | 28.85 | 4 | 73.0 | 3.9 | 91.9 | 44.9 |
| 2 1 −2 | 3.0704 | 29.06 | 4 | 226.6 | 37.5 | 138.1 | 100.0 |
| 2 1 2 | 3.0428 | 29.33 | 4 | 56.7 | 2.3 | 67.8 | 23.7 |
| 0 0 4 | 2.9426 | 30.35 | 2 | 209.5 | 14.6 | 28.2 | 1.9 |
| 2 2 0 | 2.8549 | 31.31 | 4 | 113.3 | 8.0 | 24.3 | 2.7 |
| 0 2 3 | 2.8361 | 31.52 | 4 | 181.1 | 20.1 | 23.9 | 2.6 |
| 2 0 −3 | 2.8078 | 31.85 | 2 | 149.4 | 6.7 | 59.6 | 7.8 |
| 0 1 4 | 2.7700 | 32.29 | 4 | 119.7 | 8.3 | 32.7 | 4.6 |
| 2 2 1 | 2.7693 | 32.30 | 4 | 185.9 | 20.1 | 49.7 | 10.6 |
| 1 0 4 | 2.7494 | 32.54 | 2 | 248.3 | 17.6 | 89.2 | 16.9 |
| 1 2 −3 | 2.6780 | 33.43 | 4 | 196.7 | 20.9 | 75.2 | 22.8 |
| 0 3 1 | 2.6651 | 33.60 | 4 | 159.1 | 13.5 | 60.7 | 14.7 |
| 1 2 3 | 2.6642 | 33.61 | 4 | 104.2 | 5.8 | 35.5 | 5.0 |
| 2 1 −3 | 2.6567 | 33.71 | 4 | 172.0 | 15.7 | 61.3 | 14.9 |
| 3 0 0 | 2.6492 | 33.81 | 2 | 43.1 | 0.5 | 45.1 | 4.0 |
| 2 1 3 | 2.6299 | 34.06 | 4 | 238.9 | 29.6 | 114.9 | 51.4 |
| 1 1 −4 | 2.6244 | 34.14 | 4 | 97.8 | 4.9 | 7.6 | 0.2 |
| 3 0 −1 | 2.5908 | 34.59 | 2 | 133.6 | 4.5 | 55.7 | 5.9 |
| 1 3 0 | 2.5872 | 34.64 | 4 | 86.3 | 3.7 | 34.4 | 4.5 |
| 2 2 −2 | 2.5769 | 34.79 | 4 | 24.9 | 0.3 | 33.4 | 4.2 |
| 2 2 2 | 2.5605 | 35.02 | 4 | 52.9 | 1.4 | 35.9 | 4.8 |
| 1 3 −1 | 2.5288 | 35.47 | 4 | 89.4 | 3.8 | 62.8 | 14.3 |
| 1 3 1 | 2.5249 | 35.53 | 4 | 70.6 | 2.4 | 37.3 | 5.0 |
| 3 1 0 | 2.5211 | 35.58 | 4 | 158.3 | 11.8 | 83.6 | 25.1 |
| 0 3 2 | 2.4811 | 36.17 | 4 | 217.3 | 21.5 | 99.6 | 34.6 |
| 3 1 −1 | 2.4706 | 36.33 | 4 | 116.8 | 6.1 | 26.8 | 2.5 |
| 3 1 1 | 2.4598 | 36.50 | 4 | 133.9 | 8.0 | 84.3 | 24.4 |
| 3 0 2 | 2.4055 | 37.35 | 2 | 140.9 | 4.2 | 44.8 | 3.3 |
| 0 2 4 | 2.3915 | 37.58 | 4 | 18.2 | 0.1 | 69.2 | 15.5 |
| 1 3 −2 | 2.3716 | 37.91 | 4 | 157.3 | 10.1 | 61.2 | 12.0 |
| 1 3 2 | 2.3652 | 38.01 | 4 | 173.3 | 12.2 | 55.9 | 9.9 |
| 0 0 5 | 2.3541 | 38.20 | 2 | 190.1 | 7.3 | 88.5 | 12.4 |
| 2 0 4 | 2.3521 | 38.23 | 2 | 255.1 | 13.1 | 114.1 | 20.5 |
| 3 1 −2 | 2.3265 | 38.67 | 4 | 149.4 | 8.7 | 50.9 | 8.0 |
| 2 2 3 | 2.2996 | 39.14 | 4 | 64.0 | 1.6 | 49.8 | 7.5 |
| 1 2 −4 | 2.2959 | 39.21 | 4 | 137.8 | 7.2 | 46.0 | 6.4 |
| 1 0 −5 | 2.2641 | 39.78 | 2 | 251.7 | 11.7 | 99.6 | 14.6 |
| 2 1 4 | 2.2611 | 39.84 | 4 | 177.2 | 11.5 | 56.6 | 9.4 |
| 2 3 0 | 2.2536 | 39.97 | 4 | 153.0 | 8.5 | 71.2 | 14.8 |
| 0 3 3 | 2.2443 | 40.15 | 4 | 107.6 | 4.2 | 38.6 | 4.3 |
| 3 2 0 | 2.2258 | 40.50 | 4 | 125.7 | 5.6 | 15.7 | 0.7 |
| 2 3 −1 | 2.2160 | 40.68 | 4 | 155.8 | 8.5 | 47.0 | 6.2 |
| 2 3 1 | 2.2108 | 40.78 | 4 | 54.3 | 1.0 | 56.9 | 9.1 |
| 3 0 −3 | 2.2071 | 40.85 | 2 | 265.9 | 12.3 | 96.3 | 13.0 |
| 3 2 1 | 2.1832 | 41.32 | 4 | 126.8 | 5.4 | 42.5 | 4.9 |
| 1 1 −5 | 2.1826 | 41.33 | 4 | 32.9 | 0.4 | 45.7 | 5.7 |
| 1 1 5 | 2.1701 | 41.58 | 4 | 125.3 | 5.2 | 28.4 | 2.2 |
| 1 3 −3 | 2.1635 | 41.71 | 4 | 164.8 | 9.0 | 66.8 | 12.0 |
| 3 1 3 | 2.1107 | 42.81 | 4 | 144.0 | 6.5 | 33.0 | 2.8 |
| 2 3 −2 | 2.1091 | 42.84 | 4 | 136.0 | 5.8 | 35.1 | 3.2 |
| 2 2 −4 | 2.0574 | 43.98 | 4 | 272.1 | 21.8 | 96.0 | 22.7 |
| 0 4 0 | 2.0522 | 44.09 | 2 | 221.1 | 7.1 | 37.5 | 1.7 |
| 0 2 5 | 2.0420 | 44.32 | 4 | 62.1 | 1.1 | 47.5 | 5.5 |
| 2 0 −5 | 2.0355 | 44.47 | 2 | 216.6 | 6.7 | 45.6 | 2.5 |
| 0 3 4 | 2.0038 | 45.22 | 4 | 123.1 | 4.2 | 40.8 | 3.9 |
| 1 4 0 | 1.9870 | 45.62 | 4 | 211.4 | 12.1 | 70.7 | 11.5 |
| 4 0 0 | 1.9869 | 45.62 | 2 | 74.6 | 0.8 | 68.1 | 5.3 |
| 2 1 −5 | 1.9756 | 45.90 | 4 | 120.3 | 3.9 | 79.8 | 14.5 |
| 1 2 5 | 1.9731 | 45.96 | 4 | 143.7 | 5.5 | 32.5 | 2.4 |
| 1 4 −1 | 1.9602 | 46.28 | 4 | 135.6 | 4.8 | 30.9 | 2.1 |
| 1 4 1 | 1.9583 | 46.33 | 4 | 33.7 | 0.3 | 48.4 | 5.3 |
| 2 1 5 | 1.9572 | 46.35 | 4 | 58.3 | 0.9 | 49.1 | 5.4 |
| 4 0 1 | 1.9555 | 46.40 | 2 | 216.5 | 6.1 | 106.7 | 12.7 |
| 2 3 3 | 1.9488 | 46.57 | 4 | 192.1 | 9.5 | 49.1 | 5.4 |
| 4 1 0 | 1.9311 | 47.02 | 4 | 142.7 | 5.1 | 62.0 | 8.4 |
| 3 2 3 | 1.9281 | 47.10 | 4 | 132.0 | 4.4 | 49.0 | 5.2 |
| 4 1 −1 | 1.9090 | 47.60 | 4 | 190.0 | 8.9 | 52.8 | 6.0 |
| 0 1 6 | 1.9080 | 47.62 | 4 | 120.9 | 3.6 | 46.1 | 4.6 |
| 3 1 4 | 1.9044 | 47.72 | 4 | 138.1 | 4.7 | 10.2 | 0.2 |
| 3 3 0 | 1.9033 | 47.75 | 4 | 106.8 | 2.8 | 53.9 | 6.2 |
| 4 1 1 | 1.9023 | 47.77 | 4 | 116.5 | 3.3 | 51.6 | 5.7 |
| 1 4 −2 | 1.8842 | 48.26 | 4 | 130.4 | 4.1 | 49.5 | 5.1 |
| 1 4 2 | 1.8810 | 48.35 | 4 | 101.5 | 2.4 | 45.2 | 4.3 |
| 3 3 1 | 1.8765 | 48.47 | 4 | 138.1 | 4.5 | 37.6 | 2.9 |
| 2 2 −5 | 1.8235 | 49.98 | 4 | 50.7 | 0.6 | 57.6 | 6.5 |
| 3 3 −2 | 1.8152 | 50.22 | 4 | 144.4 | 4.5 | 39.0 | 3.0 |
| 2 2 5 | 1.8090 | 50.40 | 4 | 218.9 | 10.3 | 50.2 | 4.9 |
| 2 4 −1 | 1.8033 | 50.58 | 4 | 151.6 | 4.9 | 70.7 | 9.7 |
| 3 2 −4 | 1.7833 | 51.18 | 4 | 167.7 | 5.9 | 30.1 | 1.7 |
| 0 2 6 | 1.7699 | 51.60 | 4 | 190.5 | 7.4 | 50.6 | 4.8 |
| 1 3 −5 | 1.7444 | 52.41 | 4 | 88.3 | 1.5 | 48.0 | 4.2 |
| 2 4 −2 | 1.7442 | 52.42 | 4 | 142.1 | 4.0 | 51.6 | 4.9 |
| 2 4 2 | 1.7391 | 52.58 | 4 | 171.6 | 5.8 | 34.0 | 2.1 |
| 4 2 −2 | 1.7159 | 53.35 | 4 | 147.3 | 4.1 | 19.9 | 0.7 |
| 3 3 3 | 1.7070 | 53.65 | 4 | 124.6 | 2.9 | 53.4 | 5.0 |
| 1 4 4 | 1.6446 | 55.86 | 4 | 167.5 | 4.8 | 26.1 | 1.1 |
| 3 2 5 | 1.6097 | 57.18 | 4 | 178.7 | 5.2 | 58.9 | 5.5 |
| 3 4 −1 | 1.6086 | 57.22 | 4 | 94.8 | 1.5 | 61.5 | 6.0 |
| 0 3 6 | 1.5943 | 57.78 | 4 | 106.2 | 1.8 | 63.6 | 6.3 |
| 1 5 −1 | 1.5935 | 57.82 | 4 | 155.9 | 3.8 | 67.4 | 7.1 |
| 3 3 4 | 1.5922 | 57.87 | 4 | 128.9 | 2.6 | 58.0 | 5.2 |
| 1 3 −6 | 1.5659 | 58.93 | 4 | 133.4 | 2.7 | 55.2 | 4.6 |
| 3 4 2 | 1.5612 | 59.13 | 4 | 174.9 | 4.6 | 39.9 | 2.4 |
| 1 3 6 | 1.5604 | 59.16 | 4 | 130.2 | 2.5 | 73.2 | 8.1 |
| 1 5 −2 | 1.5518 | 59.52 | 4 | 105.5 | 1.6 | 53.1 | 4.2 |
| 5 1 1 | 1.5447 | 59.82 | 4 | 106.7 | 1.7 | 86.2 | 11.0 |
| 1 4 −5 | 1.5205 | 60.88 | 4 | 168.7 | 4.0 | 31.1 | 1.4 |
| 3 4 3 | 1.4956 | 62.00 | 4 | 87.2 | 1.0 | 63.8 | 5.7 |
| 4 3 −3 | 1.4925 | 62.15 | 4 | 43.0 | 0.2 | 69.1 | 6.7 |
| 1 5 −3 | 1.4889 | 62.31 | 4 | 88.2 | 1.0 | 83.7 | 9.8 |
| 3 3 −5 | 1.4860 | 62.45 | 4 | 143.8 | 2.8 | 82.3 | 9.4 |
| 4 1 5 | 1.4850 | 62.49 | 4 | 126.9 | 2.1 | 69.0 | 6.6 |
| 4 3 3 | 1.4829 | 62.59 | 4 | 88.3 | 1.0 | 56.2 | 4.4 |
| 0 0 8 | 1.4713 | 63.14 | 2 | 80.7 | 0.4 | 112.3 | 8.6 |
| 5 2 1 | 1.4687 | 63.27 | 4 | 37.9 | 0.2 | 66.8 | 6.1 |
| 3 2 6 | 1.4648 | 63.45 | 4 | 41.9 | 0.2 | 72.2 | 7.1 |
| 5 2 −2 | 1.4409 | 64.63 | 4 | 171.1 | 3.6 | 58.2 | 4.5 |
| 0 3 7 | 1.4326 | 65.05 | 4 | 128.1 | 2.0 | 67.1 | 5.9 |
| 1 3 −7 | 1.4122 | 66.11 | 4 | 141.3 | 2.3 | 72.4 | 6.7 |
| 1 5 4 | 1.4096 | 66.25 | 4 | 71.5 | 0.6 | 63.6 | 5.2 |
| 3 1 −7 | 1.4059 | 66.45 | 4 | 83.1 | 0.8 | 70.4 | 6.3 |
| 3 5 0 | 1.3955 | 67.01 | 4 | 120.5 | 1.7 | 87.7 | 9.7 |
| 3 1 7 | 1.3920 | 67.20 | 4 | 137.9 | 2.2 | 68.5 | 5.9 |
| 0 2 8 | 1.3850 | 67.58 | 4 | 112.4 | 1.4 | 66.6 | 5.5 |
| 5 2 3 | 1.3818 | 67.76 | 4 | 121.1 | 1.6 | 74.2 | 6.8 |
| 1 2 −8 | 1.3669 | 68.60 | 4 | 175.0 | 3.3 | 71.8 | 6.3 |
| 1 6 0 | 1.3483 | 69.69 | 4 | 45.7 | 0.2 | 69.5 | 5.8 |
| 4 4 −3 | 1.3449 | 69.88 | 4 | 185.1 | 3.6 | 71.9 | 6.1 |

### Limits

As a test, six supercells were drawn from the harmonic phonons' own distribution of displacements, with zero-point motion. This is the rms force that the harmonic constants miss in them, as a share of the whole, at the first of 100, 300 and 600 K where it passes 40%. A large share need not shift an element's mean frequency much.

| T (K) | All atoms of S4 | H | N | O | Na | Hg |
| --- | --- | --- | --- | --- | --- | --- |
| 100 | 26% | 51% | 21% | 29% | 29% | 24% |
| 600 | 58% | 57% | 35% | 67% | 72% | 52% |

Texture, absorption, anomalous scattering and diffuse scattering are left out. Neutrons are strongly absorbed by natural Hg, and that absorption is left out. With the force constants interpolated between the supercell's own wave vectors, S4 has imaginary modes down to 0.22i THz, which are left out of any sum that meets them. At q = (0, 0, 1/5) in the conventional cell's reciprocal axes, interpolation gives 0.22i THz, and a supercell that holds that wave vector gives 0.29 THz. So that mode is an artefact of the interpolation. In S4 58% of the rms force at 600 K isn't harmonic, so its values at that temperature and above are rough. For H in S4 51% of the rms force isn't harmonic at 100 K, so that element's motion is rough from there. No separate long-range electric term is added to the phonons, so the splitting of longitudinal from transverse optical modes is missing at Γ and rough near it. Ordinary hydrogen gives neutrons a large incoherent background, and the deuteride's strengths would differ.



Further known sources of error: the form of the fit or interpolation.

## Local structure and the atoms' vibrations of polymorph S4

The phonons here are calculated in the learned interatomic potential that was used for the structure search.

Total scattering and X-ray absorption fine structure see distances between atoms, blurred by vibration. Neighbours tend to move together, so the blur is less than their separate motions would give. For two atoms joined by the unit vector d, the mean square relative displacement is σ² = d·U₁·d + d·U₂·d − 2⟨(d·u₁)(d·u₂)⟩, where U is an atom's own mean square displacement and the last term is summed over all the phonons with their phases.

### Polymorph S4

The phonons are the learned potential's, from a supercell of 496 atoms and a mesh of 8×8×4 wave vectors. Distances are those of its static structure, with no thermal expansion.

#### Near contacts

Each row is a set of contacts that symmetry makes equal, in the first shell of its two elements. Two elements are listed if their shortest distance is within 1.25 times the larger of their nearest-neighbour distances. A shell ends at the widest gap in their distances that begins within 1.35 times the shortest. σ² is in Å². The last column is the share of the two atoms' separate motion at 300 K that their moving together removes.

| Pair | Length (Å) | In the primitive cell | σ² at 20 K | σ² at 100 K | σ² at 200 K | σ² at 300 K | σ² at 450 K | σ² at 600 K | Correlation |
| --- | --- | --- | --- | --- | --- | --- | --- | --- | --- |
| H–O | 0.989 | 2 | 0.0054 | 0.0054 | 0.0054 | 0.0055 | 0.0055 | 0.0055 | 90% |
| Na–H | 2.701 | 2 | 0.0230 | 0.0248 | 0.0295 | 0.0353 | 0.0454 | 0.0564 | 44% |
| Hg–H | 2.414 | 2 | 0.0124 | 0.0126 | 0.0131 | 0.0138 | 0.0153 | 0.0171 | 73% |
| Hg–H | 2.558 | 2 | 0.0146 | 0.0153 | 0.0168 | 0.0186 | 0.0219 | 0.0258 | 63% |
| N–O | 1.212 | 2 | 0.0015 | 0.0015 | 0.0015 | 0.0015 | 0.0016 | 0.0017 | 97% |
| N–O | 1.227 | 2 | 0.0016 | 0.0016 | 0.0016 | 0.0016 | 0.0017 | 0.0018 | 96% |
| N–O | 1.235 | 2 | 0.0016 | 0.0016 | 0.0016 | 0.0016 | 0.0017 | 0.0018 | 96% |
| N–O | 1.236 | 2 | 0.0016 | 0.0016 | 0.0016 | 0.0017 | 0.0017 | 0.0018 | 97% |
| N–O | 1.237 | 2 | 0.0016 | 0.0016 | 0.0016 | 0.0016 | 0.0017 | 0.0018 | 97% |
| N–O | 1.239 | 2 | 0.0017 | 0.0017 | 0.0017 | 0.0017 | 0.0018 | 0.0020 | 96% |
| N–O | 1.240 | 2 | 0.0016 | 0.0016 | 0.0017 | 0.0017 | 0.0017 | 0.0018 | 95% |
| N–O | 1.242 | 2 | 0.0017 | 0.0017 | 0.0017 | 0.0017 | 0.0018 | 0.0019 | 96% |
| N–O | 1.253 | 2 | 0.0017 | 0.0017 | 0.0017 | 0.0018 | 0.0018 | 0.0020 | 95% |
| N–O | 1.253 | 2 | 0.0017 | 0.0017 | 0.0017 | 0.0017 | 0.0018 | 0.0019 | 96% |
| N–O | 1.254 | 2 | 0.0018 | 0.0018 | 0.0018 | 0.0018 | 0.0019 | 0.0021 | 97% |
| N–O | 1.258 | 2 | 0.0018 | 0.0018 | 0.0018 | 0.0019 | 0.0020 | 0.0022 | 96% |
| N–O | 1.259 | 2 | 0.0017 | 0.0017 | 0.0018 | 0.0018 | 0.0019 | 0.0020 | 96% |
| N–O | 1.261 | 2 | 0.0018 | 0.0018 | 0.0018 | 0.0018 | 0.0019 | 0.0020 | 95% |
| N–O | 1.261 | 2 | 0.0018 | 0.0018 | 0.0019 | 0.0020 | 0.0021 | 0.0023 | 96% |
| N–O | 1.264 | 2 | 0.0018 | 0.0018 | 0.0019 | 0.0019 | 0.0020 | 0.0022 | 96% |
| N–O | 1.274 | 2 | 0.0019 | 0.0019 | 0.0019 | 0.0020 | 0.0021 | 0.0023 | 96% |
| N–O | 1.308 | 2 | 0.0020 | 0.0020 | 0.0020 | 0.0021 | 0.0022 | 0.0025 | 95% |
| Na–N | 2.842 | 2 | 0.0056 | 0.0066 | 0.0096 | 0.0131 | 0.0187 | 0.0245 | 68% |
| Na–N | 2.863 | 2 | 0.0064 | 0.0077 | 0.0115 | 0.0160 | 0.0230 | 0.0302 | 67% |
| Na–N | 2.953 | 2 | 0.0069 | 0.0097 | 0.0157 | 0.0222 | 0.0323 | 0.0426 | 58% |
| Na–N | 2.980 | 2 | 0.0062 | 0.0082 | 0.0127 | 0.0177 | 0.0256 | 0.0336 | 66% |
| Na–N | 3.022 | 2 | 0.0069 | 0.0091 | 0.0142 | 0.0200 | 0.0291 | 0.0383 | 62% |
| Na–N | 3.037 | 2 | 0.0069 | 0.0098 | 0.0158 | 0.0224 | 0.0326 | 0.0430 | 57% |
| Na–N | 3.141 | 2 | 0.0066 | 0.0085 | 0.0131 | 0.0183 | 0.0264 | 0.0346 | 53% |
| Na–N | 3.185 | 2 | 0.0066 | 0.0090 | 0.0143 | 0.0201 | 0.0292 | 0.0384 | 56% |
| Na–N | 3.211 | 2 | 0.0072 | 0.0109 | 0.0181 | 0.0258 | 0.0377 | 0.0498 | 49% |
| Na–N | 3.278 | 2 | 0.0064 | 0.0083 | 0.0128 | 0.0179 | 0.0258 | 0.0339 | 58% |
| Na–N | 3.282 | 2 | 0.0086 | 0.0133 | 0.0227 | 0.0327 | 0.0480 | 0.0635 | 38% |
| Na–N | 3.368 | 2 | 0.0083 | 0.0121 | 0.0201 | 0.0288 | 0.0422 | 0.0557 | 43% |
| Na–N | 3.400 | 2 | 0.0063 | 0.0086 | 0.0135 | 0.0190 | 0.0275 | 0.0362 | 57% |
| Na–N | 3.430 | 2 | 0.0079 | 0.0120 | 0.0200 | 0.0286 | 0.0419 | 0.0553 | 43% |
| Na–N | 3.544 | 2 | 0.0080 | 0.0122 | 0.0205 | 0.0294 | 0.0431 | 0.0570 | 49% |
| Na–N | 3.558 | 2 | 0.0083 | 0.0129 | 0.0218 | 0.0314 | 0.0461 | 0.0609 | 34% |
| Na–O | 2.334 | 2 | 0.0066 | 0.0079 | 0.0116 | 0.0159 | 0.0229 | 0.0300 | 63% |
| Na–O | 2.335 | 2 | 0.0067 | 0.0077 | 0.0109 | 0.0149 | 0.0213 | 0.0279 | 68% |
| Na–O | 2.344 | 2 | 0.0064 | 0.0075 | 0.0107 | 0.0146 | 0.0208 | 0.0272 | 67% |
| Na–O | 2.351 | 2 | 0.0063 | 0.0072 | 0.0101 | 0.0137 | 0.0195 | 0.0255 | 70% |
| Na–O | 2.368 | 2 | 0.0065 | 0.0076 | 0.0108 | 0.0147 | 0.0210 | 0.0274 | 74% |
| Na–O | 2.375 | 2 | 0.0068 | 0.0079 | 0.0112 | 0.0153 | 0.0219 | 0.0287 | 73% |
| Na–O | 2.383 | 2 | 0.0081 | 0.0094 | 0.0139 | 0.0192 | 0.0277 | 0.0364 | 62% |
| Na–O | 2.435 | 2 | 0.0085 | 0.0120 | 0.0197 | 0.0281 | 0.0411 | 0.0544 | 56% |
| Na–O | 2.446 | 2 | 0.0080 | 0.0098 | 0.0149 | 0.0208 | 0.0302 | 0.0397 | 57% |
| Na–O | 2.450 | 2 | 0.0083 | 0.0108 | 0.0168 | 0.0237 | 0.0344 | 0.0454 | 56% |
| Na–O | 2.459 | 2 | 0.0075 | 0.0096 | 0.0146 | 0.0205 | 0.0296 | 0.0389 | 58% |
| Na–O | 2.463 | 2 | 0.0078 | 0.0100 | 0.0152 | 0.0212 | 0.0307 | 0.0403 | 53% |
| Na–O | 2.464 | 2 | 0.0083 | 0.0113 | 0.0180 | 0.0255 | 0.0372 | 0.0491 | 53% |
| Na–O | 2.472 | 2 | 0.0084 | 0.0106 | 0.0164 | 0.0230 | 0.0335 | 0.0441 | 61% |
| Na–O | 2.490 | 2 | 0.0086 | 0.0110 | 0.0173 | 0.0243 | 0.0354 | 0.0467 | 55% |
| Na–O | 2.511 | 2 | 0.0091 | 0.0124 | 0.0201 | 0.0286 | 0.0419 | 0.0553 | 49% |
| Na–O | 2.519 | 2 | 0.0106 | 0.0149 | 0.0247 | 0.0355 | 0.0521 | 0.0689 | 37% |
| Na–O | 2.523 | 2 | 0.0096 | 0.0140 | 0.0232 | 0.0333 | 0.0488 | 0.0645 | 46% |
| Na–O | 2.569 | 2 | 0.0102 | 0.0159 | 0.0270 | 0.0390 | 0.0575 | 0.0761 | 29% |
| Na–O | 2.652 | 2 | 0.0127 | 0.0218 | 0.0386 | 0.0563 | 0.0833 | 0.1105 | 36% |
| Na–O | 2.732 | 2 | 0.0097 | 0.0150 | 0.0254 | 0.0365 | 0.0537 | 0.0711 | 41% |
| Na–O | 2.769 | 2 | 0.0094 | 0.0152 | 0.0258 | 0.0371 | 0.0546 | 0.0723 | 35% |
| Na–O | 2.933 | 2 | 0.0128 | 0.0224 | 0.0397 | 0.0580 | 0.0859 | 0.1140 | 15% |
| Hg–O | 2.065 | 2 | 0.0023 | 0.0025 | 0.0028 | 0.0034 | 0.0044 | 0.0056 | 91% |
| Hg–O | 2.095 | 2 | 0.0024 | 0.0025 | 0.0031 | 0.0038 | 0.0051 | 0.0065 | 91% |
| Hg–O | 2.215 | 2 | 0.0033 | 0.0041 | 0.0057 | 0.0076 | 0.0108 | 0.0140 | 80% |
| Hg–O | 2.246 | 2 | 0.0034 | 0.0047 | 0.0072 | 0.0100 | 0.0144 | 0.0189 | 77% |
| Hg–O | 2.397 | 2 | 0.0048 | 0.0077 | 0.0128 | 0.0184 | 0.0269 | 0.0355 | 62% |
| Hg–O | 2.474 | 2 | 0.0062 | 0.0102 | 0.0175 | 0.0253 | 0.0372 | 0.0493 | 56% |
| Hg–O | 2.500 | 2 | 0.0052 | 0.0073 | 0.0118 | 0.0168 | 0.0246 | 0.0324 | 66% |
| Hg–O | 2.527 | 2 | 0.0054 | 0.0080 | 0.0130 | 0.0186 | 0.0272 | 0.0359 | 61% |
| Hg–O | 2.595 | 2 | 0.0059 | 0.0086 | 0.0144 | 0.0207 | 0.0303 | 0.0401 | 62% |
| Hg–O | 2.660 | 2 | 0.0057 | 0.0090 | 0.0153 | 0.0220 | 0.0324 | 0.0428 | 57% |
| Hg–O | 2.668 | 2 | 0.0064 | 0.0102 | 0.0175 | 0.0254 | 0.0374 | 0.0495 | 59% |
| Hg–O | 2.734 | 2 | 0.0081 | 0.0138 | 0.0243 | 0.0355 | 0.0525 | 0.0696 | 41% |

Where a shell is narrow, a measurement sees its thermal σ² and the static variance of its lengths added together. By kind, and split at any gap of over 0.2 Å, these are:

| Pair | Contacts in the primitive cell | Mean length (Å) | Static variance (Å²) | Thermal σ² at 20 K (Å²) | At 300 K | Range of lengths (Å) | Range of σ² at 300 K |
| --- | --- | --- | --- | --- | --- | --- | --- |
| H–O | 2 | 0.989 | 0.0000 | 0.0054 | 0.0055 | 0.989 to 0.989 | 0.0055 to 0.0055 |
| Na–H | 2 | 2.701 | 0.0000 | 0.0230 | 0.0353 | 2.701 to 2.701 | 0.0353 to 0.0353 |
| Hg–H | 4 | 2.486 | 0.0052 | 0.0135 | 0.0162 | 2.414 to 2.558 | 0.0138 to 0.0186 |
| N–O | 36 | 1.251 | 0.0004 | 0.0017 | 0.0018 | 1.212 to 1.308 | 0.0015 to 0.0021 |
| Na–N | 32 | 3.193 | 0.0496 | 0.0071 | 0.0227 | 2.842 to 3.558 | 0.0131 to 0.0327 |
| Na–O | 46 | 2.495 | 0.0219 | 0.0086 | 0.0270 | 2.334 to 2.933 | 0.0137 to 0.0580 |
| Hg–O | 24 | 2.431 | 0.0477 | 0.0049 | 0.0173 | 2.065 to 2.734 | 0.0034 to 0.0355 |

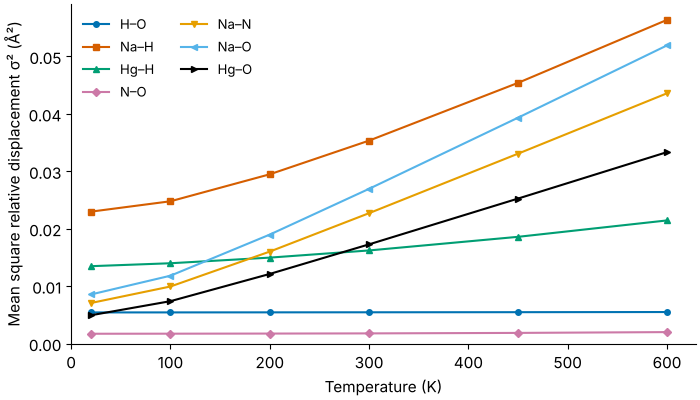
The mean σ² of each kind of near contact in S4. A stiff bond has a small value that rises slowly.

#### Pair distribution

Every pair within 13.5 Å adds a Gaussian of variance σ² at its distance. With ρᵢⱼ(r) the pairs of two elements per Å and per atom, each counted from both of its atoms, ρ the atoms per Å³ and w an element's weight, G(r) = Σ wᵢ·wⱼ·ρᵢⱼ(r)/(⟨w⟩²·r) − 4πr·ρ. Here ρ = 1/12.203. For X-rays w is taken as the atomic number, and for neutrons it is the natural element's scattering length in pymatgen's table. That length is negative for H, whose pairs with the other elements give negative peaks. At 300 K, in 1/Å²:

| r (Å) | X-rays | neutrons |
| --- | --- | --- |
| 1.20 | 0.47 | 5.04 |
| 1.30 | 0.14 | 4.11 |
| 1.40 | −1.41 | −1.35 |
| 1.50 | −1.54 | −1.57 |
| 1.60 | −1.64 | −1.70 |
| 1.70 | −1.74 | −1.81 |
| 1.80 | −1.85 | −1.89 |
| 1.90 | −1.93 | −1.96 |
| 2.00 | −1.23 | −1.68 |
| 2.10 | 0.70 | 0.33 |
| 2.20 | 0.83 | 1.27 |
| 2.30 | −0.25 | −1.22 |
| 2.40 | −0.11 | −1.32 |
| 2.50 | 0.05 | −1.30 |
| 2.60 | −0.16 | −1.27 |
| 2.70 | −0.52 | −1.14 |
| 2.80 | −0.43 | −0.59 |
| 2.90 | 0.07 | 0.28 |
| 3.00 | 0.02 | 0.69 |
| 3.10 | −0.05 | 1.04 |
| 3.20 | 0.01 | 1.37 |
| 3.30 | 0.06 | 1.47 |
| 3.40 | 0.33 | 1.23 |
| 3.50 | 1.08 | 0.69 |
| 3.60 | 1.36 | 0.08 |
| 3.70 | 0.28 | −0.39 |
| 3.80 | −0.85 | −0.57 |
| 3.90 | −1.07 | −0.49 |
| 4.00 | −0.63 | −0.13 |
| 4.10 | −0.27 | 0.22 |
| 4.20 | −0.36 | 0.25 |
| 4.30 | −0.31 | 0.25 |
| 4.40 | −0.10 | 0.34 |
| 4.50 | 0.17 | 0.47 |
| 4.60 | 0.42 | 0.57 |
| 4.70 | 0.58 | 0.55 |
| 4.80 | 0.62 | 0.44 |
| 4.90 | 0.46 | 0.29 |
| 5.00 | 0.01 | 0.10 |
| 5.10 | −0.56 | −0.10 |
| 5.20 | −1.01 | −0.27 |
| 5.30 | −1.24 | −0.43 |
| 5.40 | −1.26 | −0.56 |
| 5.50 | −1.05 | −0.63 |
| 5.60 | −0.63 | −0.60 |
| 5.70 | −0.15 | −0.50 |
| 5.80 | 0.19 | −0.34 |
| 5.90 | 0.31 | −0.20 |
| 6.00 | 0.29 | −0.09 |
| 6.10 | 0.17 | −0.05 |
| 6.20 | −0.03 | −0.08 |
| 6.30 | −0.27 | −0.14 |
| 6.40 | −0.47 | −0.16 |
| 6.50 | −0.57 | −0.16 |
| 6.60 | −0.55 | −0.15 |
| 6.70 | −0.39 | −0.16 |
| 6.80 | −0.13 | −0.18 |
| 6.90 | 0.10 | −0.18 |
| 7.00 | 0.23 | −0.14 |
| 7.10 | 0.33 | −0.01 |
| 7.20 | 0.39 | 0.16 |
| 7.30 | 0.27 | 0.28 |
| 7.40 | −0.09 | 0.31 |
| 7.50 | −0.45 | 0.32 |
| 7.60 | −0.48 | 0.41 |
| 7.70 | −0.04 | 0.59 |
| 7.80 | 0.71 | 0.77 |
| 7.90 | 1.42 | 0.89 |
| 8.00 | 1.83 | 0.92 |

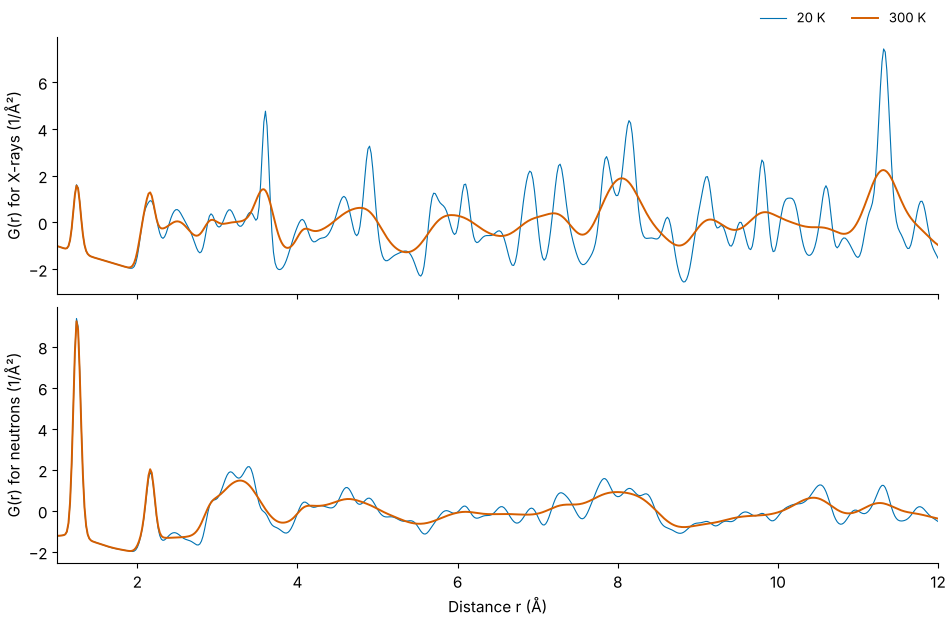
The reduced pair distribution function of S4 at 20 and 300 K, weighted for X-rays and for neutrons. The peaks' widths come from harmonic vibration alone, with no instrument's blur.

#### Kinetic energies and isotopes

An atom's kinetic energy K is half of its share of every mode's energy, and its mean force constant is its mass times its mean square angular frequency. K exceeds the classical 3kT/2 by an amount that, when hot, goes as the force constant over the mass, so among one element's sites the stiffest draws the heavy isotopes most. Modes too soft to count elsewhere are given their classical energy here. For a nominal isotope one unit heavier than the element's mean mass m, whether or not it has one, ln β = (K/kT − 3/2)/(m + 1), to first order in the mass. For the first site below at 300 K that is (163.537/25.852 − 1.5)/(1.01 + 1) = 2403.32×10⁻³. Between two phases at equilibrium the difference of their 1000 ln β is the vibrational part of the fractionation, per thousand. In the heaviest elements the nucleus's size matters more.

| Element | Atoms | Nearest neighbour (Å) | K at 20 K (meV) | K at 300 K | K at 600 K | Force constant (N/m) | 1000 ln β at 300 K | At 600 K |
| --- | --- | --- | --- | --- | --- | --- | --- | --- |
| H | 2 | 0.989 | 161.783 | 163.537 | 175.128 | 249 | 2403.32 | 939.81 |
| N | 2 | 1.240 | 88.372 | 95.986 | 115.257 | 970 | 147.46 | 48.59 |
| N | 2 | 1.236 | 87.987 | 95.419 | 114.770 | 956 | 146.00 | 47.96 |
| N | 2 | 1.235 | 88.792 | 96.254 | 115.494 | 979 | 148.15 | 48.89 |
| N | 2 | 1.227 | 87.709 | 95.266 | 114.732 | 957 | 145.60 | 47.91 |
| N | 2 | 1.212 | 87.205 | 94.789 | 114.450 | 952 | 144.37 | 47.55 |
| N | 2 | 1.237 | 88.020 | 95.376 | 114.770 | 957 | 145.89 | 47.96 |
| O | 2 | 1.253 | 44.119 | 61.037 | 91.195 | 382 | 50.65 | 15.52 |
| O | 2 | 1.308 | 45.189 | 60.372 | 90.277 | 347 | 49.14 | 14.47 |
| O | 2 | 1.264 | 44.199 | 60.756 | 90.893 | 371 | 50.01 | 15.17 |
| O | 2 | 1.242 | 44.043 | 61.017 | 91.277 | 387 | 50.60 | 15.61 |
| O | 2 | 1.239 | 44.687 | 61.348 | 91.463 | 392 | 51.36 | 15.82 |
| O | 2 | 1.235 | 45.092 | 62.298 | 92.213 | 416 | 53.52 | 16.68 |
| O | 2 | 1.227 | 43.529 | 61.695 | 91.952 | 412 | 52.15 | 16.38 |
| O | 2 | 1.274 | 44.456 | 60.522 | 90.613 | 361 | 49.48 | 14.86 |
| O | 2 | 1.236 | 43.574 | 61.455 | 91.694 | 402 | 51.60 | 16.09 |
| O | 2 | 1.259 | 42.651 | 60.135 | 90.592 | 364 | 48.60 | 14.83 |
| O | 2 | 1.261 | 43.116 | 60.050 | 90.491 | 361 | 48.41 | 14.72 |
| O | 2 | 1.253 | 44.928 | 61.565 | 91.521 | 392 | 51.85 | 15.89 |
| O | 2 | 1.254 | 42.698 | 60.147 | 90.595 | 364 | 48.63 | 14.84 |
| O | 2 | 1.240 | 43.729 | 61.447 | 91.625 | 398 | 51.58 | 16.01 |
| O | 2 | 1.212 | 44.479 | 62.589 | 92.672 | 436 | 54.18 | 17.20 |
| O | 2 | 1.237 | 45.238 | 62.196 | 92.102 | 412 | 53.29 | 16.55 |
| O | 2 | 1.261 | 42.770 | 60.238 | 90.623 | 364 | 48.83 | 14.87 |
| O | 2 | 0.989 | 40.921 | 55.686 | 88.417 | 370 | 38.47 | 12.36 |
| O | 2 | 1.258 | 45.578 | 61.320 | 91.231 | 381 | 51.29 | 15.56 |
| Na | 2 | 2.368 | 15.901 | 41.211 | 78.796 | 46 | 3.92 | 1.00 |
| Na | 2 | 2.344 | 14.458 | 40.798 | 78.584 | 38 | 3.26 | 0.83 |
| Na | 2 | 2.334 | 17.118 | 41.564 | 78.976 | 52 | 4.49 | 1.14 |
| Hg | 2 | 2.215 | 7.336 | 39.545 | 77.952 | 128 | 0.15 | 0.04 |
| Hg | 2 | 2.065 | 7.845 | 39.891 | 78.142 | 190 | 0.21 | 0.06 |

### Limits

As a test, six supercells were drawn from the harmonic phonons' own distribution of displacements, with zero-point motion. This is the rms force that the harmonic constants miss in them, as a share of the whole, at the first of 100, 300 and 600 K where it passes 40%. A large share need not shift an element's mean frequency much.

| T (K) | All atoms of S4 | H | N | O | Na | Hg |
| --- | --- | --- | --- | --- | --- | --- |
| 100 | 26% | 51% | 21% | 29% | 29% | 24% |
| 600 | 58% | 57% | 35% | 67% | 72% | 52% |

The motion is harmonic, so the peaks are symmetric. These values have no error bar of their own. With the force constants interpolated between the supercell's own wave vectors, S4 has imaginary modes down to 0.22i THz, which are left out of any sum that meets them. At q = (0, 0, 1/5) in the conventional cell's reciprocal axes, interpolation gives 0.22i THz, and a supercell that holds that wave vector gives 0.29 THz. So that mode is an artefact of the interpolation. In S4 58% of the rms force at 600 K isn't harmonic, so its values at that temperature and above are rough. For H in S4 51% of the rms force isn't harmonic at 100 K, so that element's motion is rough from there. No separate long-range electric term is added to the phonons, so the splitting of longitudinal from transverse optical modes is missing at Γ and rough near it. A shell ends at the widest gap in its distances that begins within 1.35 times the shortest. For loose contacts a small change of structure can move that end far, so their counts and means can't be compared between polymorphs. The Na–H contacts stop at 2.701 Å, and the next is at 3.881 Å. The Hg–H contacts stop at 2.558 Å, and the next is at 5.504 Å. Neutrons are strongly absorbed by natural Hg, and that absorption is left out. Hydrogen's ln β is rough, since it is first order in a mass that doubles.

## Carrier masses of Na3Hg2HN6O19 (S4)

The bands are VASP's, in r²SCAN, with a Hubbard U where the polymorph has one.

The values are those of state S4, which stands for the polymorph.

### The bands

The cell, in Å, is the one relaxed in r²SCAN+rVV10, with 62 atoms. Tensors below are in its Cartesian frame, directions in square brackets are the nearest short multiples of its vectors, within 8°, and k-points are fractions of its reciprocal vectors.

```
    7.7907     0.0000     0.0022
    0.0000     8.1218     0.0000
   -0.2042     0.0000    11.7828
```

The density was found in r²SCAN without spin–orbit coupling, in VASP, with plane waves to 500 eV on a 4×3×3 mesh. rVV10, which serves the forces, is left out.

VASP printed these iterations, with the energy, its change and the residuals:

```
       N       E                     dE             d eps       ncg     rms          rms(c)
DAV:   1    -0.606569012925E+03   -0.60657E+03   -0.93723E+00  9135   0.185E+01    0.370E+00
DAV:   2    -0.606423265706E+03    0.14575E+00   -0.84664E-01 11850   0.485E+00    0.193E+00
DAV:   3    -0.606431038375E+03   -0.77727E-02   -0.15237E-01 11370   0.141E+00    0.104E+00
DAV:   4    -0.606431040671E+03   -0.22957E-05   -0.31451E-02 11535   0.839E-01    0.455E-01
DAV:   5    -0.606428380151E+03    0.26605E-02   -0.51318E-03 10590   0.374E-01    0.992E-02
DAV:   6    -0.606428487843E+03   -0.10769E-03   -0.17537E-03 11220   0.152E-01    0.431E-02
DAV:   7    -0.606428497052E+03   -0.92086E-05   -0.78209E-05  5445   0.452E-02
   1 F= -.60642850E+03 E0= -.60642850E+03  d E =-.187114E-50
```

Transport needs the bands' slopes within a few kT of each edge, which a uniform mesh smooths over where a valley is narrow. So the levels were found on a 6×6×4 mesh. No band bends sharply enough near an edge to need a finer spacing there. The mesh has 56 distinct k-points. 16 valence and 12 conduction bands come within 1.2 eV of the edges, and BoltzTraP2 fitted each by a Fourier series that reaches 90 Å in real space. The density, the levels and the fit took 2444 s on 60 CPUs (AMD EPYC).

These are the levels in eV that VASP returned at those k-points, beginning with the nearest to either edge. V1 is the highest valence level and C1 the lowest conduction level.

| k | V3 | V2 | V1 | C1 | C2 | C3 |
| --- | --- | --- | --- | --- | --- | --- |
| (0.5, 0, 0.5) | 0.6553 | 0.7739 | 0.8217 | 3.9000 | 3.9309 | 4.2377 |
| (0, 0, 0) | 0.6633 | 0.7416 | 0.7998 | 3.8235 | 3.9030 | 4.2823 |
| (0.333, 0, 0.5) | 0.6660 | 0.7630 | 0.8197 | 3.8996 | 3.9324 | 4.2393 |
| (0.167, 0, 0) | 0.6801 | 0.7504 | 0.8030 | 3.8265 | 3.9031 | 4.2846 |
| (0.5, 0, 0.25) | 0.6604 | 0.7767 | 0.8174 | 3.8709 | 3.9108 | 4.2632 |
| (0.5, 0.167, 0.5) | 0.6594 | 0.7750 | 0.8168 | 3.8948 | 3.9230 | 4.2552 |
| (0, 0.167, 0) | 0.6636 | 0.7461 | 0.7969 | 3.8285 | 3.8945 | 4.3021 |
| (0.333, 0, 0.25) | 0.6626 | 0.7668 | 0.8162 | 3.8726 | 3.9088 | 4.2762 |
| (0.167, 0, 0.5) | 0.6747 | 0.7415 | 0.8153 | 3.8994 | 3.9344 | 4.2413 |
| (0.333, 0.167, 0.5) | 0.6677 | 0.7647 | 0.8152 | 3.8944 | 3.9237 | 4.2552 |
| (0.167, 0.167, 0) | 0.6793 | 0.7529 | 0.8002 | 3.8316 | 3.8953 | 4.3035 |
| (0.333, 0, −0.25) | 0.6756 | 0.7660 | 0.8135 | 3.8660 | 3.9136 | 4.2534 |
| (0, 0, 0.5) | 0.6642 | 0.7328 | 0.8128 | 3.8997 | 3.9349 | 4.2417 |
| (0.5, 0.167, 0.25) | 0.6635 | 0.7772 | 0.8127 | 3.8705 | 3.9048 | 4.2785 |
| (0.5, 0, 0) | 0.6594 | 0.7802 | 0.8126 | 3.8364 | 3.9025 | 4.3067 |
| (0.333, 0, 0) | 0.6729 | 0.7706 | 0.8093 | 3.8331 | 3.9029 | 4.2929 |
| (0.333, 0.167, 0.25) | 0.6649 | 0.7681 | 0.8114 | 3.8717 | 3.9031 | 4.2874 |
| (0.167, 0.167, 0.5) | 0.6722 | 0.7456 | 0.8111 | 3.8939 | 3.9244 | 4.2552 |
| (0.167, 0, 0.25) | 0.6727 | 0.7464 | 0.8108 | 3.8696 | 3.9090 | 4.2748 |
| (0.333, 0.167, −0.25) | 0.6764 | 0.7667 | 0.8102 | 3.8659 | 3.9063 | 4.2712 |
| (0, 0.167, 0.5) | 0.6605 | 0.7380 | 0.8086 | 3.8939 | 3.9243 | 4.2552 |
| (0.167, 0, −0.25) | 0.6814 | 0.7449 | 0.8082 | 3.8628 | 3.9143 | 4.2540 |
| (0.5, 0.167, 0) | 0.6618 | 0.7798 | 0.8082 | 3.8413 | 3.8963 | 4.3184 |
| (0.333, 0.167, 0) | 0.6741 | 0.7703 | 0.8060 | 3.8380 | 3.8962 | 4.3086 |
| (0.167, 0.167, 0.25) | 0.6717 | 0.7500 | 0.8067 | 3.8684 | 3.9024 | 4.2868 |
| (0, 0, 0.25) | 0.6636 | 0.7369 | 0.8066 | 3.8648 | 3.9116 | 4.2629 |
| (0.167, 0.167, −0.25) | 0.6791 | 0.7483 | 0.8052 | 3.8624 | 3.9060 | 4.2716 |
| (0.5, 0.333, 0.5) | 0.6646 | 0.7798 | 0.8044 | 3.8879 | 3.9054 | 4.2940 |
| (0, 0.333, 0) | 0.6635 | 0.7584 | 0.7882 | 3.8410 | 3.8760 | 4.3419 |
| (0, 0.167, 0.25) | 0.6617 | 0.7419 | 0.8031 | 3.8637 | 3.9037 | 4.2785 |
| (0.333, 0.333, 0.5) | 0.6671 | 0.7723 | 0.8031 | 3.8874 | 3.9050 | 4.2927 |
| (0.167, 0.333, 0) | 0.6738 | 0.7624 | 0.7913 | 3.8439 | 3.8778 | 4.3405 |
| (0.5, 0.333, 0.25) | 0.6672 | 0.7799 | 0.8009 | 3.8716 | 3.8914 | 4.3119 |
| (0.333, 0.333, −0.25) | 0.6726 | 0.7724 | 0.8003 | 3.8679 | 3.8906 | 4.3096 |
| (0.333, 0.333, 0.25) | 0.6672 | 0.7730 | 0.7989 | 3.8718 | 3.8902 | 4.3152 |
| (0.167, 0.333, 0.5) | 0.6636 | 0.7594 | 0.7988 | 3.8862 | 3.9038 | 4.2916 |
| (0.5, 0.333, 0) | 0.6660 | 0.7801 | 0.7973 | 3.8528 | 3.8823 | 4.3376 |
| (0.333, 0.333, 0) | 0.6731 | 0.7731 | 0.7960 | 3.8499 | 3.8809 | 4.3379 |
| (0, 0.333, 0.5) | 0.6526 | 0.7538 | 0.7958 | 3.8855 | 3.9029 | 4.2915 |
| (0.167, 0.333, −0.25) | 0.6694 | 0.7607 | 0.7955 | 3.8643 | 3.8884 | 4.3109 |
| (0.167, 0.333, 0.25) | 0.6674 | 0.7609 | 0.7947 | 3.8682 | 3.8878 | 4.3170 |
| (0, 0.333, 0.25) | 0.6579 | 0.7560 | 0.7923 | 3.8643 | 3.8868 | 4.3149 |
| (0.5, 0.5, 0.5) | 0.6611 | 0.7902 | 0.7902 | 3.8909 | 3.8909 | 4.3334 |
| (0.5, 0.5, 0.25) | 0.6631 | 0.7880 | 0.7880 | 3.8785 | 3.8785 | 4.3431 |
| (0, 0.5, 0) | 0.6619 | 0.7743 | 0.7743 | 3.8573 | 3.8573 | 4.3688 |
| (0.333, 0.5, 0.5) | 0.6577 | 0.7868 | 0.7868 | 3.8902 | 3.8902 | 4.3344 |
| (0.333, 0.5, −0.25) | 0.6581 | 0.7857 | 0.7857 | 3.8761 | 3.8761 | 4.3459 |
| (0.5, 0.5, 0) | 0.6656 | 0.7857 | 0.7857 | 3.8668 | 3.8668 | 4.3517 |
| (0.167, 0.5, 0) | 0.6628 | 0.7772 | 0.7772 | 3.8598 | 3.8598 | 4.3645 |
| (0.333, 0.5, 0.25) | 0.6637 | 0.7842 | 0.7842 | 3.8780 | 3.8780 | 4.3458 |
| (0.333, 0.5, 0) | 0.6646 | 0.7830 | 0.7830 | 3.8646 | 3.8646 | 4.3560 |
| (0.167, 0.5, 0.5) | 0.6504 | 0.7797 | 0.7797 | 3.8885 | 3.8885 | 4.3371 |
| (0.167, 0.5, −0.25) | 0.6537 | 0.7793 | 0.7793 | 3.8727 | 3.8727 | 4.3514 |
| (0.167, 0.5, 0.25) | 0.6595 | 0.7777 | 0.7777 | 3.8746 | 3.8746 | 4.3516 |
| (0, 0.5, 0.5) | 0.6465 | 0.7758 | 0.7758 | 3.8875 | 3.8875 | 4.3388 |
| (0, 0.5, 0.25) | 0.6546 | 0.7751 | 0.7751 | 3.8718 | 3.8718 | 4.3545 |

BoltzTraP2 returned 0.8217 eV for the valence band's top and 3.8235 eV for the conduction band's bottom. Their difference is a gap of 3.002 eV, against 2.984 eV in the run that relaxed the cell, which had rVV10 and other settings. A semilocal gap is too narrow, and a hybrid functional widens it by mixing in exact exchange. In separate runs in our DFT code, the dielectric-dependent hybrid of r²SCAN made this state's gap 3.816 eV wider than r²SCAN did, so for transport the two sides were moved that much further apart. That matters only for carriers that heat excites across it, and leaves the masses as they are.

A series can swing between its points, so 40 further k-points beside the edges were calculated and kept out of the fit:

| k | V1 calculated | V1 fitted | C1 calculated | C1 fitted |
| --- | --- | --- | --- | --- |
| (−0.005, 0.007, 0.018) | 0.7998 | 0.7998 | 3.8237 | 3.8238 |
| (0.026, −0.019, 0.013) | 0.7998 | 0.7999 | 3.8238 | 3.8239 |
| (0.016, 0.047, −0.048) | 0.7999 | 0.7998 | 3.8256 | 3.8260 |
| (0.068, −0.038, −0.088) | 0.8009 | 0.8009 | 3.8296 | 3.8303 |
| (−0.005, 0.174, 0.018) | 0.7967 | 0.7968 | 3.8291 | 3.8291 |
| (0.026, 0.148, 0.013) | 0.7977 | 0.7975 | 3.8277 | 3.8280 |
| (0.016, 0.214, −0.048) | 0.7954 | 0.7960 | 3.8328 | 3.8323 |
| (0.068, 0.129, −0.088) | 0.7994 | 0.7992 | 3.8319 | 3.8326 |
| (0.162, 0.007, 0.018) | 0.8030 | 0.8030 | 3.8269 | 3.8270 |
| (0.193, −0.019, 0.013) | 0.8040 | 0.8040 | 3.8279 | 3.8280 |
| (0.183, 0.047, −0.048) | 0.8033 | 0.8032 | 3.8285 | 3.8286 |
| (0.235, −0.038, −0.088) | 0.8056 | 0.8056 | 3.8335 | 3.8338 |
| (0.162, 0.174, 0.018) | 0.7999 | 0.8000 | 3.8323 | 3.8323 |
| (0.193, 0.148, 0.013) | 0.8018 | 0.8017 | 3.8319 | 3.8321 |
| (0.183, 0.214, −0.048) | 0.7990 | 0.7996 | 3.8359 | 3.8352 |
| (0.235, 0.129, −0.088) | 0.8041 | 0.8040 | 3.8360 | 3.8363 |
| (0.329, 0.007, 0.018) | 0.8093 | 0.8093 | 3.8334 | 3.8336 |
| (0.359, −0.019, 0.013) | 0.8103 | 0.8102 | 3.8343 | 3.8345 |
| (0.349, 0.047, −0.048) | 0.8095 | 0.8094 | 3.8349 | 3.8351 |
| (0.401, −0.038, −0.088) | 0.8115 | 0.8114 | 3.8397 | 3.8401 |
| (0.329, 0.007, 0.268) | 0.8167 | 0.8166 | 3.8768 | 3.8762 |
| (0.359, −0.019, 0.263) | 0.8171 | 0.8171 | 3.8756 | 3.8753 |
| (0.349, 0.047, 0.202) | 0.8146 | 0.8145 | 3.8614 | 3.8627 |
| (0.401, −0.038, 0.162) | 0.8144 | 0.8143 | 3.8532 | 3.8547 |
| (0.329, 0.007, −0.482) | 0.8193 | 0.8194 | 3.8990 | 3.8990 |
| (0.359, −0.019, −0.487) | 0.8201 | 0.8201 | 3.8993 | 3.8993 |
| (0.349, 0.047, 0.452) | 0.8199 | 0.8197 | 3.8993 | 3.8989 |
| (0.401, −0.038, 0.412) | 0.8206 | 0.8204 | 3.8977 | 3.8965 |
| (0.495, 0.007, 0.268) | 0.8179 | 0.8179 | 3.8748 | 3.8745 |
| (−0.474, −0.019, 0.263) | 0.8174 | 0.8174 | 3.8730 | 3.8728 |
| (−0.484, 0.047, 0.202) | 0.8155 | 0.8154 | 3.8603 | 3.8611 |
| (−0.432, −0.038, 0.162) | 0.8136 | 0.8136 | 3.8512 | 3.8520 |
| (0.495, 0.007, −0.482) | 0.8217 | 0.8217 | 3.8998 | 3.8998 |
| (−0.474, −0.019, −0.487) | 0.8216 | 0.8216 | 3.8999 | 3.8999 |
| (−0.484, 0.047, 0.452) | 0.8210 | 0.8209 | 3.8985 | 3.8982 |
| (−0.432, −0.038, 0.412) | 0.8201 | 0.8201 | 3.8955 | 3.8947 |
| (0.495, 0.174, −0.482) | 0.8164 | 0.8164 | 3.8943 | 3.8942 |
| (−0.474, 0.148, −0.487) | 0.8178 | 0.8176 | 3.8957 | 3.8958 |
| (−0.484, 0.214, 0.452) | 0.8136 | 0.8142 | 3.8916 | 3.8911 |
| (−0.432, 0.129, 0.412) | 0.8176 | 0.8174 | 3.8928 | 3.8923 |

Over all the bands, weighted by how near each level is to its edge, the root mean square miss is 0.7 meV. The series doesn't overshoot the calculated edges.

### Valleys and band edges

A valley is a minimum of a band's distance from the gap. Minima with a barrier of under 15 meV between them count as one valley, which is placed at a point of symmetry if it holds one, and its depth is that of its lowest point. These lie within 0.3 eV of their edge. Copies are those that symmetry makes, less any that are joined in that way, and more copies or bands hold more carriers at the same energy.

| Carriers | k | Depth (eV) | Copies | Bands |
| --- | --- | --- | --- | --- |
| holes | (0.5, 0, 0.5) | 0.000 | 1 | 1 |
| holes | (0.5, 0.5, 0.5) | 0.032 | 1 | 1 |
| holes | (0.229, 0, −0.167) | 0.137 | 2 | 1 |
| holes | (0.5, 0.5, 0) | 0.156 | 1 | 1 |
| holes | (0, 0, 0.5) | 0.246 | 1 | 1 |
| holes | (0.5, 0, 0.5) | 0.263 | 1 | 1 |
| electrons | (0, 0, 0) | 0.000 | 1 | 1 |
| electrons | (0, 0.5, 0) | 0.034 | 1 | 1 |

The highest valence band is 0.05 eV wide among the calculated points, and the lowest conduction band 0.08 eV.

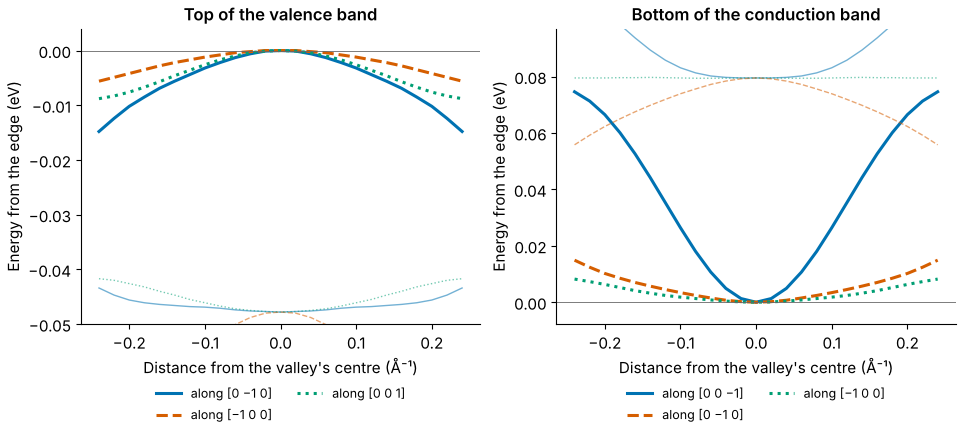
The interpolated bands of Na3Hg2HN6O19 (S4) near each edge, in r²SCAN, along the three principal axes of that side's conductivity. Thick lines are the band at the edge, and thin ones any of the next three that come into view. The two panels have their own scales.

The band at the holes' edge, in eV from that edge, through k = (0.5, 0, 0.5):

| Distance (Å⁻¹) | Along [0 −1 0] | Along [−1 0 0] | Along [0 0 1] |
| --- | --- | --- | --- |
| −0.24 | −0.0148 | −0.0056 | −0.0088 |
| −0.22 | −0.0124 | −0.0049 | −0.0083 |
| −0.20 | −0.0102 | −0.0042 | −0.0076 |
| −0.18 | −0.0085 | −0.0035 | −0.0067 |
| −0.16 | −0.0069 | −0.0028 | −0.0057 |
| −0.14 | −0.0056 | −0.0022 | −0.0046 |
| −0.12 | −0.0044 | −0.0017 | −0.0036 |
| −0.10 | −0.0032 | −0.0012 | −0.0026 |
| −0.08 | −0.0022 | −0.0008 | −0.0017 |
| −0.06 | −0.0013 | −0.0004 | −0.0010 |
| −0.04 | −0.0006 | −0.0002 | −0.0004 |
| −0.02 | −0.0001 | 0.0000 | −0.0001 |
| 0.00 | 0.0000 | 0.0000 | 0.0000 |
| 0.02 | −0.0001 | 0.0000 | −0.0001 |
| 0.04 | −0.0006 | −0.0002 | −0.0004 |
| 0.06 | −0.0013 | −0.0004 | −0.0010 |
| 0.08 | −0.0022 | −0.0008 | −0.0017 |
| 0.10 | −0.0032 | −0.0012 | −0.0026 |
| 0.12 | −0.0044 | −0.0017 | −0.0036 |
| 0.14 | −0.0056 | −0.0022 | −0.0046 |
| 0.16 | −0.0069 | −0.0028 | −0.0057 |
| 0.18 | −0.0085 | −0.0035 | −0.0067 |
| 0.20 | −0.0102 | −0.0042 | −0.0076 |
| 0.22 | −0.0124 | −0.0049 | −0.0083 |
| 0.24 | −0.0148 | −0.0056 | −0.0088 |

Its rise is its mean move away from the gap at ±0.04 Å⁻¹, and a parabola has m/mₑ = 3.81 eV Å² × k² over that rise. These masses are the fitted series' at this one point, and the next section's average over all the warm carriers. A rise that is smaller than the fit's miss of 0.7 meV gives only a rough one.

| Along | Rise (meV) | Mass (mₑ) |
| --- | --- | --- |
| [0 −1 0] | 0.60 | 10 |
| [−1 0 0] | 0.20 | flat |
| [0 0 1] | 0.40 | 15 |

The band at the electrons' edge, in eV from that edge, through k = (0, 0, 0):

| Distance (Å⁻¹) | Along [0 0 −1] | Along [0 −1 0] | Along [−1 0 0] |
| --- | --- | --- | --- |
| −0.24 | 0.0746 | 0.0149 | 0.0082 |
| −0.22 | 0.0713 | 0.0124 | 0.0073 |
| −0.20 | 0.0665 | 0.0102 | 0.0063 |
| −0.18 | 0.0601 | 0.0085 | 0.0052 |
| −0.16 | 0.0526 | 0.0070 | 0.0041 |
| −0.14 | 0.0442 | 0.0057 | 0.0032 |
| −0.12 | 0.0353 | 0.0045 | 0.0024 |
| −0.10 | 0.0264 | 0.0034 | 0.0018 |
| −0.08 | 0.0180 | 0.0024 | 0.0013 |
| −0.06 | 0.0107 | 0.0015 | 0.0008 |
| −0.04 | 0.0049 | 0.0007 | 0.0004 |
| −0.02 | 0.0013 | 0.0002 | 0.0001 |
| 0.00 | 0.0000 | 0.0000 | 0.0000 |
| 0.02 | 0.0013 | 0.0002 | 0.0001 |
| 0.04 | 0.0049 | 0.0007 | 0.0004 |
| 0.06 | 0.0107 | 0.0015 | 0.0008 |
| 0.08 | 0.0180 | 0.0024 | 0.0013 |
| 0.10 | 0.0264 | 0.0034 | 0.0018 |
| 0.12 | 0.0353 | 0.0045 | 0.0024 |
| 0.14 | 0.0442 | 0.0057 | 0.0032 |
| 0.16 | 0.0526 | 0.0070 | 0.0041 |
| 0.18 | 0.0601 | 0.0085 | 0.0052 |
| 0.20 | 0.0665 | 0.0102 | 0.0063 |
| 0.22 | 0.0713 | 0.0124 | 0.0073 |
| 0.24 | 0.0746 | 0.0149 | 0.0082 |

Its rises and masses are found in the same way. A rise that is smaller than the fit's miss gives only a rough mass.

| Along | Rise (meV) | Mass (mₑ) |
| --- | --- | --- |
| [0 0 −1] | 4.90 | 1.2 |
| [0 −1 0] | 0.70 | 8.7 |
| [−1 0 0] | 0.40 | 15 |

### Effective masses

The mass that counts for conduction averages over every valley and band that the carriers occupy. With one time τ between collisions, σ = ne²τ/m, so the calculated σ/τ and n give the tensor 1/m without any knowledge of τ.

For holes at 300 K, BoltzTraP2 returned these densities and conductivities, with σ/τ in 10¹⁶ S/(m s):

| Fermi level into the band (eV) | Holes per cm³ | xx | xy | xz | yy | yz | zz |
| --- | --- | --- | --- | --- | --- | --- | --- |
| −0.310 | 1.02×10¹⁶ | 0.0003 | 0.0000 | 0.0000 | 0.0010 | 0.0000 | 0.0002 |
| −0.290 | 2.21×10¹⁶ | 0.0006 | 0.0000 | 0.0000 | 0.0022 | 0.0000 | 0.0004 |
| −0.270 | 4.80×10¹⁶ | 0.0013 | 0.0000 | 0.0000 | 0.0048 | 0.0000 | 0.0009 |
| −0.250 | 1.04×10¹⁷ | 0.0027 | 0.0000 | 0.0000 | 0.0103 | 0.0000 | 0.0019 |
| −0.230 | 2.26×10¹⁷ | 0.0059 | 0.0000 | 0.0000 | 0.0224 | 0.0000 | 0.0041 |
| −0.210 | 4.89×10¹⁷ | 0.0128 | 0.0000 | 0.0000 | 0.0485 | 0.0000 | 0.0090 |
| −0.190 | 1.06×10¹⁸ | 0.0278 | 0.0000 | −0.0001 | 0.1051 | 0.0000 | 0.0195 |
| −0.170 | 2.30×10¹⁸ | 0.0603 | 0.0000 | −0.0002 | 0.2278 | 0.0000 | 0.0422 |
| −0.150 | 4.97×10¹⁸ | 0.1306 | 0.0000 | −0.0005 | 0.4932 | 0.0000 | 0.0912 |
| −0.130 | 1.08×10¹⁹ | 0.2826 | 0.0000 | −0.0010 | 1.0663 | 0.0000 | 0.1970 |
| −0.110 | 2.32×10¹⁹ | 0.6103 | 0.0000 | −0.0022 | 2.2988 | 0.0000 | 0.4234 |
| −0.090 | 5.00×10¹⁹ | 1.3121 | 0.0000 | −0.0044 | 4.9252 | 0.0000 | 0.9013 |

Between those rows, the 1.0×10¹⁷ holes per cm³ of a net doping of 10¹⁷ have this σ/τ, in the same unit:

```
    0.002627     0.000000    -0.000010
    0.000000     0.009925     0.000000
   -0.000010     0.000000     0.001837
```

Dividing by ne²/mₑ = 0.2818, also in that unit, gives 1/m in 1/mₑ:

```
    0.00932     0.00000    -0.00003
    0.00000     0.03522     0.00000
   -0.00003     0.00000     0.00652
```

Its principal masses are 28 along [0 1 0], over 30 along [1 0 0] and over 30 along [0 0 1]. The conductivity mass of grains side by side is their harmonic mean, 58.7 mₑ, which says only that the band is flat and its carriers are localised. The Fermi level lies 0.251 eV from the edge, inside the gap, where one parabolic band of free electrons would hold 1.52×10¹⁵ per cm³. The density-of-states mass is therefore (1.00×10¹⁷/1.52×10¹⁵)^(2/3) = 16.3 mₑ.

With four different tenths of the k-points left out of the fit, though never the two at the edges, the conductivity mass is 59.12, 59.49, 58.81 and 58.95. Its largest change, 0.75 mₑ, is taken as the error from the sampling.

For electrons at 300 K, BoltzTraP2 returned these densities and conductivities, with σ/τ in 10¹⁶ S/(m s):

| Fermi level into the band (eV) | Electrons per cm³ | xx | xy | xz | yy | yz | zz |
| --- | --- | --- | --- | --- | --- | --- | --- |
| −0.290 | 1.09×10¹⁶ | 0.0001 | 0.0000 | 0.0000 | 0.0010 | 0.0000 | 0.0062 |
| −0.270 | 2.37×10¹⁶ | 0.0002 | 0.0000 | −0.0001 | 0.0022 | 0.0000 | 0.0134 |
| −0.250 | 5.14×10¹⁶ | 0.0005 | 0.0000 | −0.0002 | 0.0048 | 0.0000 | 0.0291 |
| −0.230 | 1.11×10¹⁷ | 0.0011 | 0.0000 | −0.0004 | 0.0104 | 0.0000 | 0.0631 |
| −0.210 | 2.42×10¹⁷ | 0.0025 | 0.0000 | −0.0008 | 0.0225 | 0.0000 | 0.1368 |
| −0.190 | 5.23×10¹⁷ | 0.0053 | 0.0000 | −0.0017 | 0.0487 | 0.0000 | 0.2964 |
| −0.170 | 1.13×10¹⁸ | 0.0115 | 0.0000 | −0.0038 | 0.1056 | 0.0000 | 0.6422 |
| −0.150 | 2.46×10¹⁸ | 0.0250 | 0.0000 | −0.0082 | 0.2288 | 0.0000 | 1.3906 |
| −0.130 | 5.32×10¹⁸ | 0.0540 | 0.0000 | −0.0177 | 0.4951 | 0.0000 | 3.0076 |
| −0.110 | 1.15×10¹⁹ | 0.1163 | 0.0000 | −0.0384 | 1.0693 | 0.0000 | 6.4881 |
| −0.090 | 2.48×10¹⁹ | 0.2487 | 0.0000 | −0.0834 | 2.2999 | 0.0000 | 13.9191 |
| −0.070 | 5.32×10¹⁹ | 0.5236 | 0.0000 | −0.1808 | 4.9038 | 0.0000 | 29.5132 |

Between those rows, the 1.0×10¹⁷ electrons per cm³ of a net doping of 10¹⁷ have this σ/τ, in the same unit:

```
    0.001019     0.000000    -0.000332
    0.000000     0.009313     0.000000
   -0.000332     0.000000     0.056637
```

Dividing by ne²/mₑ = 0.2818, also in that unit, gives 1/m in 1/mₑ:

```
    0.00361     0.00000    -0.00118
    0.00000     0.03305     0.00000
   -0.00118     0.00000     0.20099
```

Its principal masses are 5.0 along [0 0 1], over 30 along [0 1 0] and over 30 along [1 0 0]. The conductivity mass of grains side by side is their harmonic mean, 12.6 mₑ. The Fermi level lies 0.233 eV from the edge, inside the gap, where one parabolic band of free electrons would hold 3.08×10¹⁵ per cm³. The density-of-states mass is therefore (1.00×10¹⁷/3.08×10¹⁵)^(2/3) = 10.2 mₑ.

With four different tenths of the k-points left out of the fit, though never the two at the edges, the conductivity mass is 12.64, 12.75, 12.64 and 12.78. Its largest change, 0.16 mₑ, is taken as the error from the sampling. BoltzTraP2's four fits and sums, for both carriers, took 16 s on 4 CPUs (Intel Xeon).

Hotter carriers reach further from the edge, where a band is no longer a parabola and other valleys begin:

| Carriers | T (K) | Lightest | Middle | Heaviest | Conductivity mass | Density-of-states mass |
| --- | --- | --- | --- | --- | --- | --- |
| holes | 300 | 28.4 | over 30 | over 30 | over 30 | 16.3 |
| holes | 600 | over 30 | over 30 | over 30 | over 30 | 12.2 |
| holes | 900 | over 30 | over 30 | over 30 | over 30 | 10.2 |
| electrons | 300 | 4.98 | over 30 | over 30 | 12.6 | 10.2 |
| electrons | 600 | 11.0 | over 30 | over 30 | 27.1 | 8.91 |
| electrons | 900 | 17.4 | over 30 | over 30 | over 30 | 7.39 |

### The undoped crystal

A band holds carriers as N = 2(m kT/2πħ²)^(3/2) levels at its edge would, with m the density-of-states mass above. Heat then excites nᵢ = √(N_c N_v) exp(−E_g/2kT) of each kind. The gap is 3.002 + 3.816 = 6.818 eV, with the correction from the dielectric-dependent hybrid of r²SCAN, and is kept at its value for atoms at rest.

| T (K) | N_c (per cm³) | N_v (per cm³) | E_g/2kT | nᵢ (per cm³) | Fermi level above the valence top (eV) |
| --- | --- | --- | --- | --- | --- |
| 300 | 8.14×10²⁰ | 1.65×10²¹ | 131.86 | 6.26×10⁻³⁷ | 3.418 |
| 600 | 1.89×10²¹ | 3.01×10²¹ | 65.93 | 5.54×10⁻⁸ | 3.421 |
| 900 | 2.62×10²¹ | 4.23×10²¹ | 43.95 | 271 | 3.427 |

### Limits

A mass's error bar is its largest change when a tenth of the k-points is left out of the fit. That covers the sampling alone, and not the functional or the model. Two of the electrons' bands meet within 0.1 eV of the edge. The series rounds such a crossing, which can move the mass by more than its error bar. No Boltzmann mobility is given for holes. The holes' conductivity mass is over 3 electron masses, so they would go only about an atomic spacing between collisions, and band transport doesn't describe them. No Boltzmann mobility is given for electrons. The electrons' conductivity mass is over 3 electron masses, so they would go only about an atomic spacing between collisions, and band transport doesn't describe them. Whether the crystal can be doped is a question for its defects.

## Thermoelectric transport in Na3Hg2HN6O19 (S4)

The bands are VASP's, in r²SCAN, with a Hubbard U where the polymorph has one.

The values are those of state S4, which stands for the polymorph. The bands, and any rates of scattering, are those of the calculation of the carriers.

### From the bands alone

The Seebeck coefficient S is the mean entropy that a carrier takes with it, over its charge. It depends on how the time between collisions changes with energy, and not on its size, so with few carriers, all of one kind, the bands nearly settle it. Rigid bands are filled to each doping. Two simple models show how much it hangs on the scattering: one time for all carriers, and a rate in proportion to the density of states, as sound waves give. σ/τ is the conductivity for each second of that one time. A mean S is tr(σS)/tr σ, in which each direction counts by its conductivity, so off-diagonal terms can put it outside the three entries shown. The second model's rate can turn the sign of S, which is that model's doing and no prediction. Where heat excites about as many carriers as the doping gives, electrons and holes cancel in S, which then hangs on the gap and on the ratio of their times.

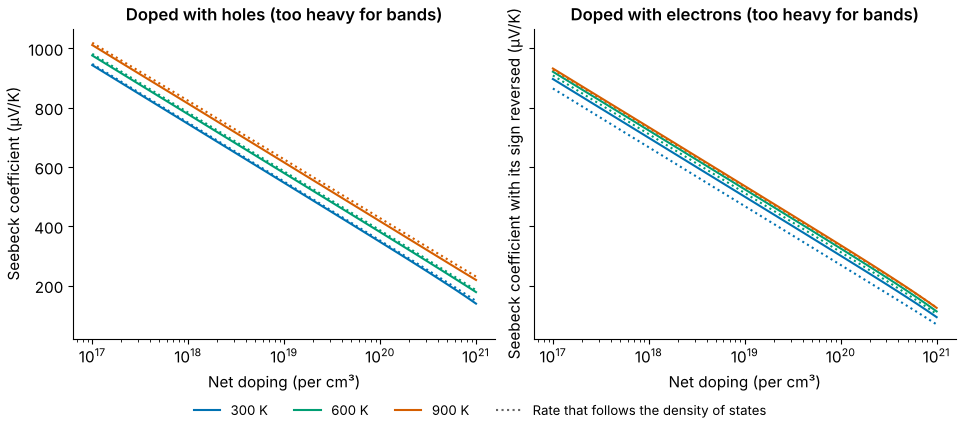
The Seebeck coefficient of Na3Hg2HN6O19 (S4) from its bands alone, for grains side by side. Solid lines give every carrier the same time between collisions, and dotted ones a rate of scattering in proportion to the density of states. Where the carriers are too heavy for bands, the values are only formal.

With holes, which are too heavy for band transport, so that these are formal values, BoltzTraP2's sums give the following, with S in μV/K:

| T (K) | Net doping per cm³ | Fermi level into the band (eV) | S xx | S yy | S zz | Mean S | Mean S in the second model | σ/τ (S/(m s)) |
| --- | --- | --- | --- | --- | --- | --- | --- | --- |
| 300 | 10¹⁷ | −0.251 | +989 | +939 | +900 | +943 | +947 | 4.80×10¹³ |
| 300 | 3×10¹⁷ | −0.223 | +895 | +844 | +805 | +849 | +853 | 1.44×10¹⁴ |
| 300 | 10¹⁸ | −0.191 | +791 | +741 | +702 | +745 | +749 | 4.80×10¹⁴ |
| 300 | 3×10¹⁸ | −0.163 | +696 | +646 | +607 | +650 | +654 | 1.44×10¹⁵ |
| 300 | 10¹⁹ | −0.132 | +593 | +542 | +503 | +546 | +551 | 4.79×10¹⁵ |
| 300 | 3×10¹⁹ | −0.103 | +498 | +447 | +409 | +452 | +456 | 1.43×10¹⁶ |
| 300 | 10²⁰ | −0.072 | +394 | +342 | +304 | +347 | +352 | 4.72×10¹⁶ |
| 300 | 3×10²⁰ | −0.042 | +298 | +245 | +207 | +250 | +256 | 1.37×10¹⁷ |
| 300 | 10²¹ | −0.005 | +187 | +130 | +98 | +139 | +148 | 4.05×10¹⁷ |
| 600 | 10¹⁷ | −0.533 | +1008 | +960 | +996 | +976 | +981 | 2.80×10¹³ |
| 600 | 3×10¹⁷ | −0.476 | +913 | +865 | +902 | +881 | +887 | 8.39×10¹³ |
| 600 | 10¹⁸ | −0.414 | +810 | +761 | +798 | +777 | +783 | 2.80×10¹⁴ |
| 600 | 3×10¹⁸ | −0.357 | +715 | +667 | +703 | +683 | +689 | 8.38×10¹⁴ |
| 600 | 10¹⁹ | −0.295 | +611 | +563 | +600 | +579 | +585 | 2.79×10¹⁵ |
| 600 | 3×10¹⁹ | −0.238 | +516 | +468 | +505 | +484 | +490 | 8.36×10¹⁵ |
| 600 | 10²⁰ | −0.175 | +412 | +364 | +402 | +380 | +386 | 2.76×10¹⁶ |
| 600 | 3×10²⁰ | −0.116 | +316 | +267 | +310 | +285 | +291 | 8.06×10¹⁶ |
| 600 | 10²¹ | −0.047 | +209 | +157 | +217 | +178 | +184 | 2.44×10¹⁷ |
| 900 | 10¹⁷ | −0.826 | +1034 | +988 | +1061 | +1011 | +1019 | 2.02×10¹³ |
| 900 | 3×10¹⁷ | −0.741 | +939 | +894 | +967 | +917 | +925 | 6.06×10¹³ |
| 900 | 10¹⁸ | −0.648 | +835 | +790 | +864 | +813 | +823 | 2.02×10¹⁴ |
| 900 | 3×10¹⁸ | −0.562 | +741 | +696 | +770 | +719 | +729 | 6.06×10¹⁴ |
| 900 | 10¹⁹ | −0.469 | +637 | +592 | +667 | +615 | +625 | 2.02×10¹⁵ |
| 900 | 3×10¹⁹ | −0.384 | +542 | +497 | +572 | +520 | +531 | 6.04×10¹⁵ |
| 900 | 10²⁰ | −0.289 | +438 | +394 | +469 | +417 | +427 | 2.00×10¹⁶ |
| 900 | 3×10²⁰ | −0.202 | +343 | +298 | +376 | +322 | +333 | 5.89×10¹⁶ |
| 900 | 10²¹ | −0.101 | +238 | +193 | +278 | +219 | +230 | 1.83×10¹⁷ |

With four different tenths of the k-points left out of the fit, the mean S at 300 K and 10¹⁹ holes per cm³ is +546.0, +546.2, +546.1 and +546.2.

With electrons, which are too heavy for band transport, so that these are formal values, BoltzTraP2's sums give the following, with S in μV/K:

| T (K) | Net doping per cm³ | Fermi level into the band (eV) | S xx | S yy | S zz | Mean S | Mean S in the second model | σ/τ (S/(m s)) |
| --- | --- | --- | --- | --- | --- | --- | --- | --- |
| 300 | 10¹⁷ | −0.233 | −864 | −927 | −892 | −896 | −864 | 2.23×10¹⁴ |
| 300 | 3×10¹⁷ | −0.204 | −769 | −832 | −797 | −802 | −770 | 6.70×10¹⁴ |
| 300 | 10¹⁸ | −0.173 | −665 | −729 | −693 | −698 | −666 | 2.23×10¹⁵ |
| 300 | 3×10¹⁸ | −0.145 | −571 | −634 | −599 | −603 | −571 | 6.69×10¹⁵ |
| 300 | 10¹⁹ | −0.114 | −467 | −530 | −495 | −500 | −468 | 2.22×10¹⁶ |
| 300 | 3×10¹⁹ | −0.085 | −372 | −435 | −400 | −405 | −373 | 6.62×10¹⁶ |
| 300 | 10²⁰ | −0.053 | −268 | −331 | −296 | −300 | −269 | 2.15×10¹⁷ |
| 300 | 3×10²⁰ | −0.023 | −172 | −235 | −199 | −204 | −174 | 5.99×10¹⁷ |
| 300 | 10²¹ | +0.015 | −61 | −126 | −87 | −93 | −69 | 1.54×10¹⁸ |
| 600 | 10¹⁷ | −0.509 | −902 | −939 | −917 | −921 | −908 | 1.04×10¹⁴ |
| 600 | 3×10¹⁷ | −0.452 | −808 | −845 | −823 | −827 | −814 | 3.12×10¹⁴ |
| 600 | 10¹⁸ | −0.390 | −704 | −742 | −719 | −723 | −710 | 1.04×10¹⁵ |
| 600 | 3×10¹⁸ | −0.333 | −610 | −647 | −625 | −628 | −616 | 3.12×10¹⁵ |
| 600 | 10¹⁹ | −0.271 | −506 | −543 | −521 | −524 | −512 | 1.04×10¹⁶ |
| 600 | 3×10¹⁹ | −0.214 | −411 | −448 | −426 | −429 | −417 | 3.09×10¹⁶ |
| 600 | 10²⁰ | −0.151 | −306 | −343 | −321 | −325 | −313 | 1.01×10¹⁷ |
| 600 | 3×10²⁰ | −0.091 | −209 | −246 | −223 | −227 | −216 | 2.88×10¹⁷ |
| 600 | 10²¹ | −0.020 | −94 | −131 | −108 | −113 | −104 | 7.88×10¹⁷ |
| 900 | 10¹⁷ | −0.789 | −926 | −950 | −928 | −932 | −928 | 6.71×10¹³ |
| 900 | 3×10¹⁷ | −0.704 | −831 | −855 | −833 | −837 | −834 | 2.01×10¹⁴ |
| 900 | 10¹⁸ | −0.610 | −728 | −752 | −730 | −734 | −731 | 6.71×10¹⁴ |
| 900 | 3×10¹⁸ | −0.525 | −634 | −658 | −635 | −639 | −636 | 2.01×10¹⁵ |
| 900 | 10¹⁹ | −0.432 | −530 | −554 | −531 | −535 | −532 | 6.70×10¹⁵ |
| 900 | 3×10¹⁹ | −0.346 | −435 | −459 | −436 | −440 | −437 | 2.00×10¹⁶ |
| 900 | 10²⁰ | −0.252 | −331 | −355 | −331 | −336 | −333 | 6.56×10¹⁶ |
| 900 | 3×10²⁰ | −0.163 | −234 | −258 | −234 | −238 | −236 | 1.88×10¹⁷ |
| 900 | 10²¹ | −0.058 | −125 | −146 | −119 | −125 | −126 | 5.26×10¹⁷ |

With four different tenths of the k-points left out of the fit, the mean S at 300 K and 10¹⁹ electrons per cm³ is −499.6, −499.5, −499.6 and −500.5.

### Limits

The error bar on a Seebeck coefficient from the bands alone is its largest change when a tenth of the k-points is left out of the fit. That covers the sampling alone, and not the functional or the model. Two of the electrons' bands meet within 0.1 eV of the edge. The series rounds such a crossing, which can move the mass by more than its error bar. No power factor is given for holes. The holes' conductivity mass is over 3 electron masses, so they would go only about an atomic spacing between collisions, and band transport doesn't describe them. No power factor is given for electrons. The electrons' conductivity mass is over 3 electron masses, so they would go only about an atomic spacing between collisions, and band transport doesn't describe them. The holes are so heavy that they may hop, and the Seebeck coefficient of a band then doesn't apply. The electrons are so heavy that they may hop, and the Seebeck coefficient of a band then doesn't apply. The bands are taken as rigid, and as they are at 0 K. Whether the crystal can be doped so far, or survives these temperatures, isn't decided here.
